# Simulated properties of Ga2Sb5F21, polymorph S4

The nominal charges in Ga2Sb5F21 are Ga +3, Sb +3 and F -1. A structure search gave the polymorphs and their orderings their names. “The learned potential” is the interatomic potential of that search. Our DFT code, like VASP, is a plane-wave DFT code. These logs supplement a report on the compound, whose other calculations supply the inputs that aren't derived here.

S4, an ordered state, as relaxed in r²SCAN+rVV10 with no U, in fractional coordinates:
P1; a 4.705, b 8.968, c 10.204, α 96.3, β 102.0, γ 96.8
Ga 0.226 0.108 0.560
Ga 0.664 0.374 0.558
Sb 0.086 0.073 0.912
Sb 0.842 0.292 0.236
Sb 0.112 0.567 0.913
Sb 0.395 0.741 0.601
Sb 0.703 0.807 0.260
F 0.014 0.826 0.164
F 0.073 0.767 0.859
F 0.454 0.689 0.070
F 0.109 0.016 0.702
F 0.966 0.987 0.412
F 0.489 0.967 0.552
F 0.512 0.257 0.681
F 0.393 0.216 0.433
F 0.952 0.244 0.555
F 0.757 0.447 0.404
F 0.682 0.991 0.830
F 0.578 0.987 0.188
F 0.843 0.194 0.038
F 0.916 0.509 0.696
F 0.456 0.557 0.838
F 0.095 0.269 0.847
F 0.370 0.500 0.550
F 0.775 0.738 0.555
F 0.208 0.713 0.410
F 0.927 0.482 0.171
F 0.429 0.292 0.157
Ga has 6 F at 1.86–1.94 Å; Sb has 4 F at 1.92–2.22 Å.
By those neighbours, the Ga polyhedra share corners and edges with one another and form chains; the Sb polyhedra share corners with one another and form isolated groups. All the bonds between cations and anions together form a three-dimensional network.

A calculation below may use another cell or other axes, or relax the structure again.

## Charges and bonding of Ga2Sb5F21 in polymorph S4

It is one ordered structure, in space group P1.

Bader's analysis divides space at the surfaces across which the electron density has no gradient, so that each nucleus has a basin. The basins were found in the density of all electrons, rebuilt from the projector-augmented waves, with the weights of Yu and Trinkle in critic2. The smooth valence density was then added up in them, since a grid can't resolve the cusps at the nuclei.

The cell has 28 atoms, and these vectors in Å, which fix the axes x, y and z and all fractional coordinates: a₁ = (4.7051, -0.0047, -0.0007); a₂ = (-1.0568, 8.9051, 0.1020); a₃ = (-2.1193, -1.4937, 9.8689). The density is that of r²SCAN+rVV10 in VASP at 600 eV, on a 5×3×3 mesh of k-points, and is tabulated on a grid of 80×150×180 points.

```
       N       E                     dE             d eps       ncg     rms          rms(c)
DAV:   1    -0.280160679938E+03   -0.28016E+03   -0.61380E+00 12880   0.327E+01    0.314E+00
DAV:   2    -0.280031323805E+03    0.12936E+00   -0.11510E+00 13272   0.183E+01    0.118E+00
DAV:   3    -0.280042870556E+03   -0.11547E-01   -0.29904E-01 13616   0.644E+00    0.106E+00
DAV:   4    -0.280047075598E+03   -0.42050E-02   -0.53215E-02 13432   0.223E+00    0.119E+00
DAV:   5    -0.280048531316E+03   -0.14557E-02   -0.15052E-02 13704   0.816E-01    0.163E+00
DAV:   6    -0.280049168405E+03   -0.63709E-03   -0.12083E-02 12728   0.119E+00    0.116E+00
DAV:   7    -0.280049199126E+03   -0.30722E-04   -0.65827E-03 13784   0.611E-01    0.928E-01
DAV:   8    -0.280049192342E+03    0.67840E-05   -0.28388E-03 12512   0.340E-01    0.905E-01
DAV:   9    -0.280049187794E+03    0.45485E-05   -0.15253E-03 12104   0.220E-01    0.881E-01
DAV:  10    -0.280049172594E+03    0.15200E-04   -0.89932E-04 11464   0.153E-01    0.832E-01
DAV:  11    -0.280048520658E+03    0.65194E-03   -0.10903E-03 10832   0.269E-01    0.345E-01
DAV:  12    -0.280048541047E+03   -0.20390E-04   -0.59325E-04 11720   0.166E-01    0.416E-01
DAV:  13    -0.280048454152E+03    0.86895E-04   -0.28218E-04 10112   0.771E-02    0.415E-01
DAV:  14    -0.280048375921E+03    0.78231E-04   -0.14650E-04  7968   0.785E-02    0.372E-01
DAV:  15    -0.280048028101E+03    0.34782E-03   -0.20692E-04  8384   0.895E-02    0.205E-01
DAV:  16    -0.280047778051E+03    0.25005E-03   -0.12275E-04  8032   0.940E-02    0.685E-02
DAV:  17    -0.280047703922E+03    0.74129E-04   -0.99640E-05  8424   0.593E-02    0.625E-02
DAV:  18    -0.280047675678E+03    0.28244E-04   -0.40912E-05  6688   0.676E-02    0.582E-02
DAV:  19    -0.280047654262E+03    0.21416E-04   -0.24020E-05  6344   0.456E-02    0.630E-02
DAV:  20    -0.280047626584E+03    0.27678E-04   -0.15000E-05  6096   0.540E-02    0.535E-02
DAV:  21    -0.280047600373E+03    0.26211E-04   -0.11285E-05  6072   0.368E-02    0.475E-02
DAV:  22    -0.280047582827E+03    0.17546E-04   -0.62770E-06  5736   0.457E-02    0.385E-02
DAV:  23    -0.280047492070E+03    0.90758E-04   -0.73992E-06  5712   0.347E-02    0.127E-02
DAV:  24    -0.280047479615E+03    0.12454E-04   -0.48905E-06  5536   0.488E-02    0.169E-02
DAV:  25    -0.280047495822E+03   -0.16206E-04   -0.43187E-06  5520   0.318E-02    0.447E-03
DAV:  26    -0.280047503539E+03   -0.77175E-05   -0.38339E-06  5520   0.413E-02
   1 F= -.28004750E+03 E0= -.28004750E+03  d E =-.612549E-35
```

This is critic2's table, with the atoms in order of atomic number. Volumes are in bohr³, each of 0.14818 Å³. The last column has the valence electrons in each basin, and the columns cp, ncp and mult, which label the sites, aren't used. Nor are Pop and Lap, the sums of the whole density and its Laplacian, which the cusps spoil.

```
* Integrated atomic properties
# Integrable properties 1 to 4
# Id   cp   ncp   Name  Z   mult     Volume            Pop             Lap          electrons
  1    1    1      F    9   --   1.12611524E+02  9.74365950E+00  4.83187701E-02  7.72947577E+00
  2    2    2      F    9   --   1.06168819E+02  9.77208574E+00 -1.01812028E+00  7.74867706E+00
  3    3    3      F    9   --   1.04844055E+02  9.72689176E+00 -1.85718169E-01  7.76940070E+00
  4    4    4      F    9   --   8.66336141E+01  9.72609245E+00  7.16712184E+00  7.75837913E+00
  5    5    5      F    9   --   9.17731648E+01  9.81107099E+00 -2.49483988E-01  7.76389499E+00
  6    6    6      F    9   --   8.76036666E+01  9.78061245E+00  1.39805551E+00  7.74928483E+00
  7    7    7      F    9   --   9.35256683E+01  9.70537290E+00 -9.46250445E-02  7.73254812E+00
  8    8    8      F    9   --   9.18387164E+01  9.72716565E+00  1.76742827E-01  7.76000301E+00
  9    9    9      F    9   --   8.36874704E+01  9.75969218E+00  1.18113416E+00  7.76196293E+00
  10   10   10     F    9   --   9.67870540E+01  9.73655813E+00 -5.54902909E-01  7.75389388E+00
  11   11   11     F    9   --   1.06570126E+02  9.68640631E+00  1.20266634E+00  7.72408196E+00
  12   12   12     F    9   --   1.10785071E+02  9.79389727E+00  2.27948670E-01  7.73926970E+00
  13   13   13     F    9   --   1.01693446E+02  9.76760832E+00 -4.02033754E-02  7.77383012E+00
  14   14   14     F    9   --   8.47030290E+01  9.72476171E+00  8.65427545E-04  7.75535990E+00
  15   15   15     F    9   --   1.06730238E+02  9.69902574E+00  5.17438485E-01  7.73893745E+00
  16   16   16     F    9   --   1.02740597E+02  9.68672355E+00  4.75048104E+00  7.73425139E+00
  17   17   17     F    9   --   8.79583114E+01  9.76059659E+00  2.35740427E-01  7.75256494E+00
  18   18   18     F    9   --   9.07447393E+01  9.76458828E+00 -2.33364559E+00  7.73977201E+00
  19   19   19     F    9   --   9.72454278E+01  9.75154383E+00 -2.29694497E-01  7.73379114E+00
  20   20   20     F    9   --   1.16300851E+02  9.73536482E+00  2.38180251E-01  7.73256858E+00
  21   21   21     F    9   --   1.10746055E+02  9.71403991E+00  5.67707694E-02  7.73950767E+00
  22   22   22     Ga   31  --   4.39405955E+01  2.96477507E+01 -3.17733803E+00  1.08011683E+01
  23   23   23     Ga   31  --   4.39311913E+01  2.87746198E+01 -2.07324126E-01  1.08038129E+01
  24   24   24     Sb   51  --   1.32381331E+02  6.28707191E+01 -8.82219229E+00  1.27420185E+01
  25   25   25     Sb   51  --   1.25457423E+02  4.70597766E+01 -2.78907581E-01  1.27527486E+01
  26   26   26     Sb   51  --   1.30579529E+02  4.77061853E+01 -1.45801964E+00  1.27290698E+01
  27   27   27     Sb   51  --   1.19212521E+02  4.76517842E+01  9.23358704E-01  1.27440334E+01
  28   28   28     Sb   51  --   1.27648311E+02  5.00758127E+01  5.25352295E-01  1.27356926E+01
------------------------------------------------------------------------------------------------
  Sum                            2.79484255E+03  5.18360407E+02  1.53984603E-11  2.47999999E+02
```

critic2 took 7.4 s, reading the grids included, with 16 threads (AMD EPYC).

The basins hold 248.000 of the cell's 248 valence electrons, and fill 414.15 of its 414.15 Å³. An atom's charge is the valence count that the calculation gives it, less the electrons N in its basin. Its radius is that of a sphere of the basin's volume.

| Site | Atoms | Fractional position | Valence | N | Charge (e) | Volume (Å³) | Radius (Å) |
| --- | --- | --- | --- | --- | --- | --- | --- |
| Ga1 | 1 | 0.226 0.108 0.560 | 13 | 10.801 | +2.199 | 6.51 | 1.16 |
| Ga2 | 1 | 0.664 0.374 0.558 | 13 | 10.804 | +2.196 | 6.51 | 1.16 |
| Sb1 | 1 | 0.086 0.073 0.912 | 15 | 12.742 | +2.258 | 19.62 | 1.67 |
| Sb2 | 1 | 0.842 0.292 0.236 | 15 | 12.753 | +2.247 | 18.59 | 1.64 |
| Sb3 | 1 | 0.112 0.567 0.913 | 15 | 12.729 | +2.271 | 19.35 | 1.67 |
| Sb4 | 1 | 0.395 0.741 0.601 | 15 | 12.744 | +2.256 | 17.67 | 1.62 |
| Sb5 | 1 | 0.703 0.807 0.260 | 15 | 12.736 | +2.264 | 18.92 | 1.65 |
| F1 | 1 | 0.014 0.826 0.164 | 7 | 7.729 | -0.729 | 16.69 | 1.59 |
| F2 | 1 | 0.073 0.767 0.859 | 7 | 7.749 | -0.749 | 15.73 | 1.55 |
| F3 | 1 | 0.454 0.689 0.070 | 7 | 7.769 | -0.769 | 15.54 | 1.55 |
| F4 | 1 | 0.109 0.016 0.702 | 7 | 7.758 | -0.758 | 12.84 | 1.45 |
| F5 | 1 | 0.966 0.987 0.412 | 7 | 7.764 | -0.764 | 13.60 | 1.48 |
| F6 | 1 | 0.489 0.967 0.552 | 7 | 7.749 | -0.749 | 12.98 | 1.46 |
| F7 | 1 | 0.512 0.257 0.680 | 7 | 7.732 | -0.732 | 13.86 | 1.49 |
| F8 | 1 | 0.393 0.216 0.433 | 7 | 7.760 | -0.760 | 13.61 | 1.48 |
| F9 | 1 | 0.952 0.244 0.555 | 7 | 7.762 | -0.762 | 12.40 | 1.44 |
| F10 | 1 | 0.757 0.447 0.404 | 7 | 7.754 | -0.754 | 14.34 | 1.51 |
| F11 | 1 | 0.682 0.991 0.830 | 7 | 7.724 | -0.724 | 15.79 | 1.56 |
| F12 | 1 | 0.578 0.987 0.188 | 7 | 7.739 | -0.739 | 16.42 | 1.58 |
| F13 | 1 | 0.843 0.194 0.038 | 7 | 7.774 | -0.774 | 15.07 | 1.53 |
| F14 | 1 | 0.916 0.509 0.696 | 7 | 7.755 | -0.755 | 12.55 | 1.44 |
| F15 | 1 | 0.456 0.557 0.838 | 7 | 7.739 | -0.739 | 15.82 | 1.56 |
| F16 | 1 | 0.095 0.269 0.847 | 7 | 7.734 | -0.734 | 15.22 | 1.54 |
| F17 | 1 | 0.370 0.500 0.550 | 7 | 7.753 | -0.753 | 13.03 | 1.46 |
| F18 | 1 | 0.775 0.738 0.555 | 7 | 7.740 | -0.740 | 13.45 | 1.48 |
| F19 | 1 | 0.208 0.713 0.410 | 7 | 7.734 | -0.734 | 14.41 | 1.51 |
| F20 | 1 | 0.927 0.482 0.171 | 7 | 7.733 | -0.733 | 17.23 | 1.60 |
| F21 | 1 | 0.429 0.292 0.157 | 7 | 7.739 | -0.739 | 16.41 | 1.58 |

For an error bar the charges were found again in r²SCAN with lighter settings: 500 eV, a 2×1×1 mesh, a grid of 72×128×144 points and no rVV10.

```
* Integrated atomic properties
# Integrable properties 1 to 4
# Id   cp   ncp   Name  Z   mult     Volume            Pop             Lap          electrons
  1    1    1      F    9   --   1.13157687E+02  9.75027237E+00  2.66261044E-01  7.73149647E+00
  2    2    2      F    9   --   1.06161686E+02  9.74676182E+00 -6.49621838E-01  7.74981068E+00
  3    3    3      F    9   --   1.04604234E+02  9.78625405E+00 -2.79771593E-01  7.76917143E+00
  4    4    4      F    9   --   8.62750859E+01  9.97802526E+00  1.17877810E+00  7.75579113E+00
  5    5    5      F    9   --   9.17329461E+01  9.69208553E+00 -2.82555147E-02  7.76415506E+00
  6    6    6      F    9   --   8.77334129E+01  9.71204663E+00 -1.32172642E-01  7.75082059E+00
  7    7    7      F    9   --   9.34232805E+01  9.98734019E+00  1.02110680E-01  7.73103066E+00
  8    8    8      F    9   --   9.19071024E+01  9.69597124E+00  6.89283371E-02  7.75922824E+00
  9    9    9      F    9   --   8.39559507E+01  9.74087376E+00  1.67479333E-02  7.76350123E+00
  10   10   10     F    9   --   9.64726129E+01  9.73221731E+00  4.07437941E-01  7.75162951E+00
  11   11   11     F    9   --   1.06574852E+02  9.72044839E+00  1.64194438E-02  7.72494075E+00
  12   12   12     F    9   --   1.10662591E+02  9.71729919E+00  3.48409060E-01  7.73965182E+00
  13   13   13     F    9   --   1.01326704E+02  9.72699041E+00  1.15266203E-01  7.77356474E+00
  14   14   14     F    9   --   8.46306009E+01  9.80242664E+00 -2.79421311E-02  7.75416354E+00
  15   15   15     F    9   --   1.06876101E+02  9.68493936E+00  4.96236321E-01  7.73956632E+00
  16   16   16     F    9   --   1.02775434E+02  9.72274734E+00 -3.32171448E-01  7.73471928E+00
  17   17   17     F    9   --   8.81945080E+01  9.74570277E+00  8.13150155E-01  7.75425732E+00
  18   18   18     F    9   --   9.10740915E+01  9.73552380E+00  5.06728014E-01  7.74338375E+00
  19   19   19     F    9   --   9.69855465E+01  9.81115162E+00  3.54090054E-01  7.73260994E+00
  20   20   20     F    9   --   1.16057651E+02  9.70762002E+00  2.85431107E-01  7.73248680E+00
  21   21   21     F    9   --   1.11574264E+02  9.70638776E+00 -1.23467100E-01  7.74175722E+00
  22   22   22     Ga   31  --   4.40312338E+01  2.77945356E+01 -5.76522419E-02  1.08033794E+01
  23   23   23     Ga   31  --   4.39873975E+01  2.83706033E+01 -4.83504402E-01  1.08064747E+01
  24   24   24     Sb   51  --   1.32162230E+02  4.69953755E+01 -2.71721699E-01  1.27397998E+01
  25   25   25     Sb   51  --   1.25362817E+02  4.71532376E+01 -3.75210344E-01  1.27516489E+01
  26   26   26     Sb   51  --   1.30285737E+02  4.66429925E+01  1.06575716E-01  1.27264152E+01
  27   27   27     Sb   51  --   1.19150394E+02  4.67400593E+01 -1.27108559E+00  1.27402722E+01
  28   28   28     Sb   51  --   1.27706393E+02  4.65460611E+01 -1.04999356E+00  1.27342733E+01
------------------------------------------------------------------------------------------------
  Sum                            2.79484255E+03  4.95145950E+02  8.34399216E-12  2.48000000E+02
```

critic2 took 3.6 s, reading the grids included, with 16 threads (Intel(R) Xeon(R) Processor).

Then they were found with those settings in the hybrid HSE06.

```
       N       E                     dE             d eps       ncg     rms          rms(c)
DAV:   1    -0.168919604459E+03   -0.16892E+03   -0.33748E+00   840   0.139E+01    0.902E-01
DAV:   2    -0.168995343231E+03   -0.75739E-01   -0.62239E-01  1140   0.479E+00    0.175E+00
DAV:   3    -0.168997620592E+03   -0.22774E-02   -0.11793E-02  1080   0.596E-01    0.149E+00
DAV:   4    -0.168997730735E+03   -0.11014E-03   -0.17920E-03   780   0.289E-01    0.120E+00
DAV:   5    -0.168997872124E+03   -0.14139E-03   -0.34038E-04   480   0.202E-01    0.910E-01
DAV:   6    -0.168997998815E+03   -0.12669E-03   -0.28067E-04   480   0.218E-01    0.687E-01
DAV:   7    -0.168998102750E+03   -0.10394E-03   -0.26643E-04   480   0.257E-01    0.518E-01
DAV:   8    -0.168998185614E+03   -0.82863E-04   -0.25212E-04   480   0.263E-01    0.390E-01
DAV:   9    -0.168998249615E+03   -0.64002E-04   -0.22329E-04   480   0.253E-01    0.295E-01
DAV:  10    -0.168998299410E+03   -0.49795E-04   -0.20180E-04   480   0.244E-01    0.223E-01
DAV:  11    -0.168998338196E+03   -0.38787E-04   -0.17480E-04   480   0.227E-01    0.170E-01
DAV:  12    -0.168998369000E+03   -0.30803E-04   -0.15786E-04   480   0.212E-01    0.130E-01
DAV:  13    -0.168998393306E+03   -0.24306E-04   -0.13673E-04   480   0.197E-01    0.101E-01
DAV:  14    -0.168998412705E+03   -0.19399E-04   -0.11933E-04   480   0.182E-01
   1 F= -.16899841E+03 E0= -.16899841E+03  d E =-.885565E-16
```

```
* Integrated atomic properties
# Integrable properties 1 to 4
# Id   cp   ncp   Name  Z   mult     Volume            Pop             Lap          electrons
  1    1    1      F    9   --   1.13495675E+02  9.75947656E+00  2.86605981E-01  7.74064895E+00
  2    2    2      F    9   --   1.06495463E+02  9.75730438E+00 -5.55635258E-01  7.76019134E+00
  3    3    3      F    9   --   1.04943297E+02  9.79743137E+00 -3.51100122E-01  7.78025273E+00
  4    4    4      F    9   --   8.64691907E+01  9.98719138E+00  1.11340626E+00  7.76478125E+00
  5    5    5      F    9   --   9.19198581E+01  9.70073971E+00 -2.66112050E-02  7.77257684E+00
  6    6    6      F    9   --   8.79977781E+01  9.72128482E+00 -7.70769158E-02  7.75978729E+00
  7    7    7      F    9   --   9.36789155E+01  9.99432811E+00  1.11575797E-01  7.73786868E+00
  8    8    8      F    9   --   9.22135888E+01  9.70484637E+00  5.75570125E-02  7.76786908E+00
  9    9    9      F    9   --   8.40424206E+01  9.74605279E+00 -3.63402685E-02  7.76850059E+00
  10   10   10     F    9   --   9.68291295E+01  9.74291715E+00  3.23878892E-01  7.76214990E+00
  11   11   11     F    9   --   1.07060104E+02  9.73083077E+00  2.86024542E-02  7.73515728E+00
  12   12   12     F    9   --   1.11077266E+02  9.72776395E+00  3.23363097E-01  7.75004484E+00
  13   13   13     F    9   --   1.01708489E+02  9.73877856E+00  1.48663046E-01  7.78517043E+00
  14   14   14     F    9   --   8.48030776E+01  9.81136410E+00 -3.06507163E-02  7.76287338E+00
  15   15   15     F    9   --   1.07298557E+02  9.69522449E+00  5.04025692E-01  7.74968081E+00
  16   16   16     F    9   --   1.03073292E+02  9.73312765E+00 -3.78104569E-01  7.74493466E+00
  17   17   17     F    9   --   8.83941553E+01  9.75423733E+00  7.84637222E-01  7.76253791E+00
  18   18   18     F    9   --   9.13427005E+01  9.74543287E+00  4.15851682E-01  7.75296123E+00
  19   19   19     F    9   --   9.73183575E+01  9.82172767E+00  3.14464849E-01  7.74292070E+00
  20   20   20     F    9   --   1.16472182E+02  9.71738442E+00  3.53016521E-01  7.74226044E+00
  21   21   21     F    9   --   1.11972261E+02  9.71651854E+00 -4.37988322E-02  7.75188510E+00
  22   22   22     Ga   31  --   4.35592740E+01  2.77757855E+01 -8.16830400E-02  1.07848262E+01
  23   23   23     Ga   31  --   4.35153084E+01  2.83514191E+01 -3.69066239E-01  1.07875081E+01
  24   24   24     Sb   51  --   1.30950253E+02  4.69629765E+01 -1.99571110E-01  1.27080669E+01
  25   25   25     Sb   51  --   1.24322262E+02  4.71197154E+01 -4.01274758E-01  1.27189951E+01
  26   26   26     Sb   51  --   1.29080424E+02  4.66109041E+01  8.62474327E-02  1.26950716E+01
  27   27   27     Sb   51  --   1.18170778E+02  4.67069886E+01 -1.30814360E+00  1.27076501E+01
  28   28   28     Sb   51  --   1.26638487E+02  4.65139013E+01 -9.92839302E-01  1.27028286E+01
------------------------------------------------------------------------------------------------
  Sum                            2.79484255E+03  4.95145654E+02  1.04194431E-12  2.48000000E+02
```

The error bar is the root of the sum of the squares of the two changes in each element's mean. It covers the settings and the choice between these two functionals, and not the choice of how to divide space.

| Element | First run (e) | Lighter settings (e) | HSE06 (e) | ± |
| --- | --- | --- | --- | --- |
| Ga | +2.197 | +2.195 | +2.214 | 0.019 |
| Sb | +2.259 | +2.262 | +2.293 | 0.032 |
| F | -0.747 | -0.748 | -0.757 | 0.009 |

Hirshfeld's rule divides space otherwise. It shares the density at each point among the atoms in proportion to their free, neutral densities, and usually gives smaller charges. Here it was applied to the smooth valence density of the first run.

```
* Integrated atomic properties
# Integrable properties 1 to 4
# Id   cp   ncp   Name  Z   mult     Volume            Pop             Lap          electrons
  1    1    1      F    9   --   7.70666043E+01  9.25189692E+00 -1.86837106E+00  7.23349234E+00
  2    2    2      F    9   --   7.18594767E+01  9.25380382E+00 -2.04826197E+00  7.22639181E+00
  3    3    3      F    9   --   6.96393979E+01  9.16985756E+00 -2.28266805E+00  7.20855021E+00
  4    4    4      F    9   --   6.05453357E+01  9.16884217E+00 -2.20031947E+00  7.19715447E+00
  5    5    5      F    9   --   6.30510300E+01  9.26369816E+00 -2.19920992E+00  7.21237015E+00
  6    6    6      F    9   --   6.20364435E+01  9.23157203E+00 -2.15251715E+00  7.19613170E+00
  7    7    7      F    9   --   6.74157439E+01  9.17861773E+00 -1.98412224E+00  7.20148735E+00
  8    8    8      F    9   --   6.41253800E+01  9.18387612E+00 -2.10132218E+00  7.21284239E+00
  9    9    9      F    9   --   5.84908439E+01  9.20106527E+00 -2.16898151E+00  7.19830367E+00
  10   10   10     F    9   --   6.69643794E+01  9.20034352E+00 -2.08515388E+00  7.21392680E+00
  11   11   11     F    9   --   7.32662057E+01  9.18949271E+00 -1.93939276E+00  7.22297222E+00
  12   12   12     F    9   --   7.58987317E+01  9.29236828E+00 -1.95420663E+00  7.23373815E+00
  13   13   13     F    9   --   6.74619072E+01  9.20653912E+00 -2.26455731E+00  7.20925545E+00
  14   14   14     F    9   --   5.94942730E+01  9.17320043E+00 -2.20583549E+00  7.19963647E+00
  15   15   15     F    9   --   7.23655735E+01  9.19067269E+00 -1.97798932E+00  7.22654399E+00
  16   16   16     F    9   --   7.00431081E+01  9.16935186E+00 -2.04298354E+00  7.21273600E+00
  17   17   17     F    9   --   6.18135264E+01  9.20741122E+00 -2.18643240E+00  7.19516589E+00
  18   18   18     F    9   --   6.47308248E+01  9.24729422E+00 -2.05145247E+00  7.21835850E+00
  19   19   19     F    9   --   6.92718518E+01  9.24221023E+00 -2.01029445E+00  7.22036744E+00
  20   20   20     F    9   --   7.87421116E+01  9.24002769E+00 -1.90205962E+00  7.23301871E+00
  21   21   21     F    9   --   7.46119313E+01  9.20648918E+00 -1.98679589E+00  7.22795956E+00
  22   22   22     Ga   31  --   1.23868200E+02  3.13216827E+01  6.30442175E+00  1.24885043E+01
  23   23   23     Ga   31  --   1.22629491E+02  3.04493492E+01  6.30883142E+00  1.24918664E+01
  24   24   24     Sb   51  --   2.33676068E+02  6.44063782E+01  6.10850748E+00  1.42892727E+01
  25   25   25     Sb   51  --   2.24157649E+02  4.86073191E+01  6.15644981E+00  1.43122447E+01
  26   26   26     Sb   51  --   2.34045487E+02  4.92618259E+01  6.20849403E+00  1.42964199E+01
  27   27   27     Sb   51  --   1.99454363E+02  4.92094927E+01  6.27345880E+00  1.43138362E+01
  28   28   28     Sb   51  --   2.28116608E+02  5.16357278E+01  6.25276402E+00  1.43074519E+01
------------------------------------------------------------------------------------------------
  Sum                            2.79484255E+03  5.18360407E+02 -4.39781545E-10  2.47999999E+02
```

critic2 took 13.6 s, reading the grids included, with 16 threads (AMD EPYC).

| Element | Valence | Mean N | Hirshfeld charge (e) | Bader charge (e) |
| --- | --- | --- | --- | --- |
| Ga | 13 | 12.490 | +0.510 | +2.197 |
| Sb | 15 | 14.304 | +0.696 | +2.259 |
| F | 7 | 7.214 | -0.214 | -0.747 |

The nominal charges are oxidation states that were assumed with the composition, and not calculated, so they need not be this structure's. Against them the mean Bader charges are Ga +2.20 for +3 (73%), Sb +2.26 for +3 (75%) and F -0.75 for -1 (75%).

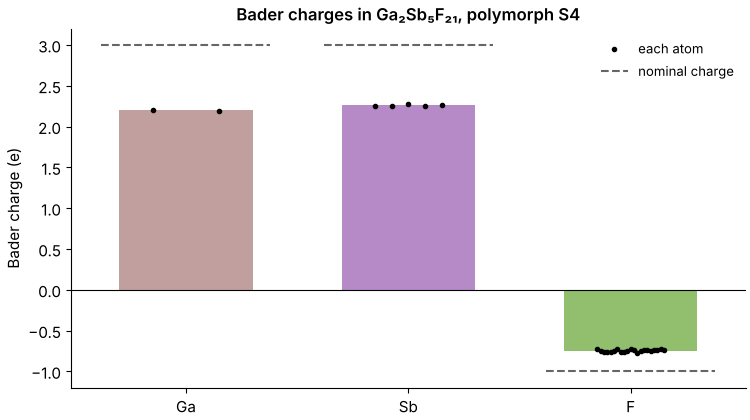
The Bader charge of each atom (dots) and each element's mean (bars), with the assumed nominal charges (dashed).

Neighbours are pairs with no third atom in the sphere that they span, and within 1.2 times either atom's nearest distance, with each distance scaled by the two covalent radii. A contact with under a fifth of the density of the densest one between the same elements is left out, as is one whose line dips twice. Along each pair's straight line the density of all electrons was interpolated, and its least value found. That lies close to the bond critical point of an unbent bond. It is low where closed shells touch, and higher where electrons are shared. Its place divides the distance into two radii.

| Pair | Distance (Å) | In the cell | Least density (e/Å³) | First radius (Å) | Second radius (Å) |
| --- | --- | --- | --- | --- | --- |
| Sb5–F1 | 1.924 | 1 | 0.865 | 1.00 | 0.92 |
| Sb2–F20 | 1.926 | 1 | 0.856 | 1.00 | 0.92 |
| Sb1–F11 | 1.928 | 1 | 0.857 | 0.98 | 0.94 |
| Sb4–F19 | 1.939 | 1 | 0.834 | 0.99 | 0.95 |
| Sb4–F18 | 1.939 | 1 | 0.826 | 1.01 | 0.93 |
| Sb3–F15 | 1.940 | 1 | 0.834 | 0.99 | 0.95 |
| Sb1–F16 | 1.943 | 1 | 0.820 | 1.01 | 0.93 |
| Sb2–F21 | 1.943 | 1 | 0.824 | 0.99 | 0.95 |
| Sb5–F12 | 1.944 | 1 | 0.823 | 0.99 | 0.95 |
| Sb3–F2 | 1.951 | 1 | 0.801 | 1.01 | 0.94 |
| Sb3–F3 | 2.114 | 1 | 0.527 | 1.08 | 1.04 |
| Sb2–F13 | 2.117 | 1 | 0.530 | 1.08 | 1.04 |
| Sb5–F3 | 2.138 | 1 | 0.499 | 1.09 | 1.05 |
| Sb4–F17 | 2.148 | 1 | 0.495 | 1.10 | 1.05 |
| Sb4–F6 | 2.160 | 1 | 0.486 | 1.10 | 1.06 |
| Sb5–F5 | 2.173 | 1 | 0.458 | 1.11 | 1.06 |
| Sb1–F13 | 2.174 | 1 | 0.462 | 1.11 | 1.07 |
| Sb1–F4 | 2.177 | 1 | 0.459 | 1.11 | 1.07 |
| Sb3–F14 | 2.193 | 1 | 0.440 | 1.12 | 1.07 |
| Sb2–F10 | 2.220 | 1 | 0.433 | 1.13 | 1.09 |
| Ga2–F14 | 1.859 | 1 | 0.694 | 0.91 | 0.95 |
| Ga1–F9 | 1.873 | 1 | 0.654 | 0.92 | 0.96 |
| Ga1–F5 | 1.874 | 1 | 0.664 | 0.92 | 0.96 |
| Ga1–F6 | 1.878 | 1 | 0.671 | 0.92 | 0.96 |
| Ga2–F10 | 1.879 | 1 | 0.673 | 0.90 | 0.98 |
| Ga2–F17 | 1.880 | 1 | 0.663 | 0.92 | 0.96 |
| Ga1–F4 | 1.887 | 1 | 0.648 | 0.92 | 0.96 |
| Ga2–F9 | 1.891 | 1 | 0.623 | 0.93 | 0.96 |
| Ga1–F7 | 1.906 | 1 | 0.634 | 0.91 | 0.99 |
| Ga2–F7 | 1.915 | 1 | 0.619 | 0.92 | 1.00 |
| Ga1–F8 | 1.938 | 1 | 0.582 | 0.93 | 1.01 |
| Ga2–F8 | 1.939 | 1 | 0.582 | 0.93 | 1.01 |

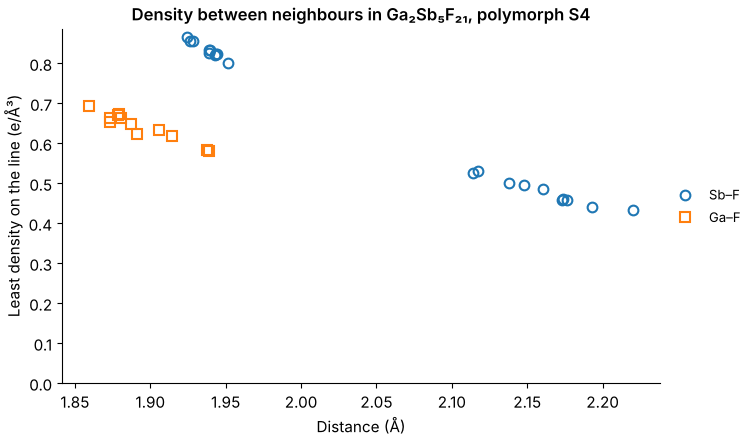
The least electron density on the straight line between each pair of neighbours, against their distance.

This is the density in e/Å³ along the densest contact of each pair of elements, against the share of the way from the first atom to the second.

| Share | Sb–F, 1.92 Å | Ga–F, 1.86 Å |
| --- | --- | --- |
| 0.15 | 39.3 | 52.1 |
| 0.20 | 25.7 | 24.7 |
| 0.25 | 14.4 | 10.3 |
| 0.30 | 6.95 | 4.32 |
| 0.35 | 3.27 | 1.97 |
| 0.40 | 1.69 | 1.07 |
| 0.45 | 1.06 | 0.742 |
| 0.50 | 0.873 | 0.699 |
| 0.55 | 0.912 | 0.827 |
| 0.60 | 1.17 | 1.14 |
| 0.65 | 1.66 | 1.71 |
| 0.70 | 2.51 | 2.67 |
| 0.75 | 3.94 | 4.23 |
| 0.80 | 6.21 | 6.64 |
| 0.85 | 9.32 | 9.86 |

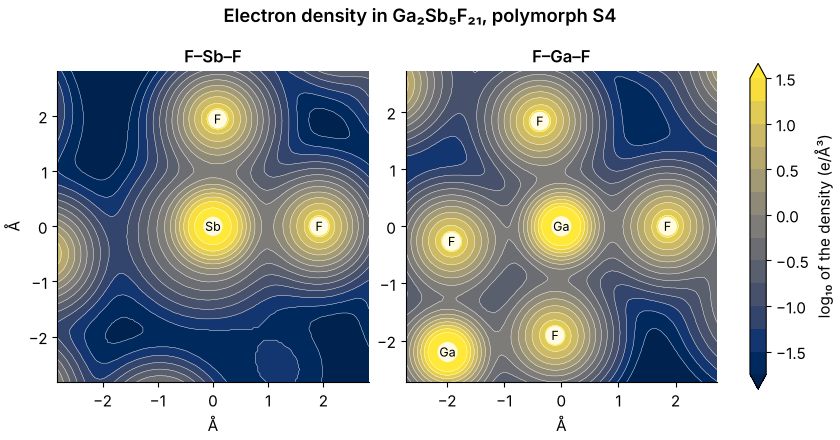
The density of all electrons in planes through F–Sb–F and F–Ga–F, with contours a quarter of a decade apart. Atoms within 0.35 Å of a plane are labelled.

The electron localisation function, ELF, is near 1 where electrons pair, 0.5 in a uniform gas, and near 0 between closed shells. It was found from the smooth valence orbitals on a grid of 28×54×64 points, so it is only qualitative near a nucleus, and means nothing inside the cores. These are its values along the same lines.

| Share | Sb–F | Ga–F |
| --- | --- | --- |
| 0.25 | 0.03 | 0.04 |
| 0.30 | 0.09 | 0.10 |
| 0.35 | 0.17 | 0.15 |
| 0.40 | 0.24 | 0.15 |
| 0.45 | 0.27 | 0.13 |
| 0.50 | 0.31 | 0.19 |
| 0.55 | 0.42 | 0.40 |
| 0.60 | 0.59 | 0.66 |
| 0.65 | 0.73 | 0.78 |
| 0.70 | 0.79 | 0.81 |
| 0.75 | 0.78 | 0.79 |

| Pair | Mean ELF where the density is least |
| --- | --- |
| Sb–F | 0.26 |
| Ga–F | 0.16 |

Its maxima above 0.6 that lie over 0.45 Å from every nucleus mark bonding pairs, lone pairs, or the closed outer shell of an anion or a cation. One this close to a heavy atom can lie inside its core. In a void with almost no density the function is unreliable. Those over 0.5 Å beyond the nearest atom's covalent radius aren't listed. This is the highest beside each site.

| Nearest site | ELF | Fractional position | Distance (Å) | Next nearest | Its distance (Å) |
| --- | --- | --- | --- | --- | --- |
| Sb1 | 0.87 | 0.357 0.037 0.984 | 1.43 | F12 | 2.24 |
| Sb5 | 0.87 | 0.643 0.667 0.312 | 1.44 | F10 | 2.34 |
| F17 | 0.86 | 0.286 0.481 0.578 | 0.55 | Ga2 | 2.16 |
| F7 | 0.86 | 0.464 0.296 0.719 | 0.59 | Ga2 | 2.19 |
| F6 | 0.86 | 0.500 0.963 0.500 | 0.54 | Ga1 | 2.07 |
| F8 | 0.86 | 0.464 0.185 0.406 | 0.55 | Ga2 | 2.14 |
| F10 | 0.86 | 0.714 0.500 0.391 | 0.55 | Ga2 | 2.18 |
| F4 | 0.86 | 0.000 0.981 0.688 | 0.55 | Ga1 | 2.17 |
| F14 | 0.86 | 0.000 0.537 0.672 | 0.56 | Ga2 | 2.07 |
| F16 | 0.86 | 0.107 0.259 0.797 | 0.53 | Sb1 | 2.15 |
| F12 | 0.86 | 0.464 0.981 0.156 | 0.56 | Sb5 | 2.26 |
| F15 | 0.86 | 0.464 0.500 0.812 | 0.56 | Sb3 | 2.23 |
| F13 | 0.86 | 0.750 0.204 0.000 | 0.54 | Sb1 | 2.34 |
| F19 | 0.86 | 0.179 0.648 0.391 | 0.59 | Sb4 | 2.19 |
| F1 | 0.86 | 0.107 0.796 0.188 | 0.57 | Sb5 | 2.19 |
| F11 | 0.86 | 0.607 0.019 0.859 | 0.56 | Sb1 | 2.19 |
| F2 | 0.85 | 0.964 0.759 0.828 | 0.53 | Sb3 | 2.14 |
| F18 | 0.85 | 0.821 0.685 0.562 | 0.55 | Sb4 | 2.22 |
| F20 | 0.85 | 0.036 0.519 0.188 | 0.56 | Sb2 | 2.28 |
| F3 | 0.85 | 0.536 0.667 0.047 | 0.54 | F15 | 2.19 |
| F5 | 0.85 | 0.929 0.037 0.391 | 0.55 | Ga1 | 1.97 |
| F21 | 0.85 | 0.429 0.333 0.125 | 0.53 | Sb2 | 2.14 |
| Sb3 | 0.85 | 0.893 0.463 0.938 | 1.39 | F16 | 2.27 |
| F9 | 0.85 | 0.036 0.296 0.562 | 0.56 | Ga2 | 1.95 |
| Sb2 | 0.83 | 0.964 0.185 0.312 | 1.40 | F8 | 2.10 |
| Sb4 | 0.83 | 0.393 0.778 0.734 | 1.37 | F2 | 2.17 |

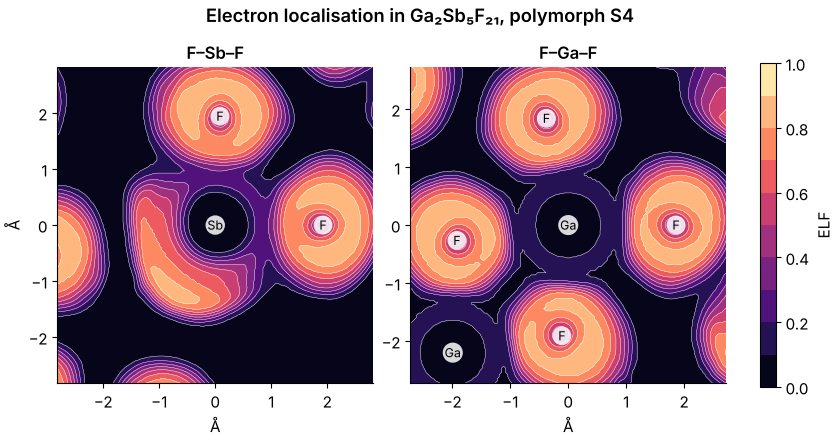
The electron localisation function of the valence electrons in planes through F–Sb–F and F–Ga–F. Atoms within 0.35 Å of a plane are labelled, and values inside their cores mean nothing. Any specks or ragged edges where the density is low are numerical noise.

VASP averages an electron's electrostatic energy in the smooth density over a small sphere round each nucleus. Between atoms of one element, a lower energy tends to bind the core electrons more tightly. It isn't a core level, which also feels exchange and correlation, and the true shape of the atom's own shells inside its sphere. So calculated core levels can split by more or less. These are VASP's values in eV, with the atoms in order of atomic number.

```
 average (electrostatic) potential at core
       1-120.0237       2-120.2580       3-120.4954       4-120.7115       5-120.4629
       6-120.5880       7-120.4955       8-120.5492       9-120.6976      10-120.3991
      11-120.1886      12-120.0405      13-120.5873      14-120.6606      15-120.1310
      16-120.2430      17-120.6176      18-120.1983      19-120.1507      20-120.1195
      21-120.3291      22-118.8975      23-118.8740      24 -90.9555      25 -90.8324
      26 -90.8727      27 -90.8387      28 -90.7157
```

| Site | Energy at the core (eV) | Below the element's mean (eV) | Madelung potential of the Bader charges (V) | Of the nominal charges (V) |
| --- | --- | --- | --- | --- |
| Ga1 | -118.897 | +0.01 | -22.69 | -30.24 |
| Ga2 | -118.874 | -0.01 | -22.61 | -30.17 |
| Sb1 | -90.956 | +0.11 | -20.89 | -28.00 |
| Sb2 | -90.832 | -0.01 | -19.98 | -26.60 |
| Sb3 | -90.873 | +0.03 | -21.10 | -28.18 |
| Sb4 | -90.839 | 0.00 | -20.54 | -27.39 |
| Sb5 | -90.716 | -0.13 | -21.02 | -28.10 |
| F1 | -120.024 | -0.35 | +7.14 | +9.43 |
| F2 | -120.258 | -0.12 | +8.21 | +10.66 |
| F3 | -120.495 | +0.12 | +8.63 | +10.90 |
| F4 | -120.712 | +0.33 | +9.31 | +12.51 |
| F5 | -120.463 | +0.08 | +10.07 | +13.61 |
| F6 | -120.588 | +0.21 | +9.48 | +12.99 |
| F7 | -120.496 | +0.12 | +9.43 | +13.30 |
| F8 | -120.549 | +0.17 | +11.31 | +15.70 |
| F9 | -120.698 | +0.32 | +11.08 | +15.43 |
| F10 | -120.399 | +0.02 | +9.63 | +13.17 |
| F11 | -120.189 | -0.19 | +7.40 | +9.98 |
| F12 | -120.040 | -0.34 | +7.98 | +10.62 |
| F13 | -120.587 | +0.21 | +9.02 | +11.59 |
| F14 | -120.661 | +0.28 | +9.45 | +12.73 |
| F15 | -120.131 | -0.25 | +7.70 | +10.18 |
| F16 | -120.243 | -0.14 | +7.53 | +10.13 |
| F17 | -120.618 | +0.24 | +9.63 | +13.19 |
| F18 | -120.198 | -0.18 | +8.17 | +11.01 |
| F19 | -120.151 | -0.23 | +7.96 | +10.68 |
| F20 | -120.120 | -0.26 | +7.71 | +10.28 |
| F21 | -120.329 | -0.05 | +8.36 | +11.22 |

The Madelung potentials are Ewald sums over point charges at the other nuclei. A higher one binds electrons more tightly, but it leaves out the atom's own charge and the shapes of its neighbours, so it need not follow small shifts. Their energy, E = ½ Σ qV, is -8.43 eV per atom with the Bader charges and -15.09 with the nominal ones.

## Thermal expansion and heat capacity of polymorph S4

The phonons here are calculated in the learned interatomic potential that was used for the structure search.

A harmonic crystal doesn't expand. A real one does because its frequencies change with strain, so that straining it can lower the phonons' free energy at the cost of some elastic energy. Two routes are taken. The first expands to first order about the static structure, which gives every direction. The second finds the least of the free energy over several volumes, which also gives the bulk modulus against temperature, but it keeps the static shape of the cell at each volume. Neither includes the change of frequency that the phonons' own amplitudes bring.

### Polymorph S4

The structure (P1, 28 atoms) was taken from DFT and relaxed again in the learned potential, since phonons need a structure at rest in the forces that are used. Its volume went from 14.791 to 15.002 Å³ per atom, a change of 1.4%, and the furthest that an atom moved within the cell was 0.098 Å. The conventional cell is then a = 4.732, b = 9.003 and c = 10.283 Å, with α = 97.6°, β = 102.0° and γ = 96.7°.

The force constants come from moving each of the 28 atoms of the primitive cell by ±0.02 Å along three axes, in a supercell of 2352 atoms. On a mesh of 14×8×6 wave vectors, which avoids Γ, the frequencies reach 19.90 THz and average 8.06 THz. As interpolated, the lowest is imaginary, at 0.67i THz, and the 0.05% of the modes that are imaginary or under 0.1 THz are left out of every sum.

The softest interpolated modes were calculated again in supercells that hold their wave vectors, which are given in the conventional cell's reciprocal axes.

| q | Atoms in the supercell | Lowest mode as interpolated (THz) | Calculated directly (THz) |
| --- | --- | --- | --- |
| (−1/9, 5/27, 2/27) | 756 | 0.68i | 0.47 |
| (1/8, −1/8, −1/8) | 224 | 0.61i | 0.46 |

The mesh's modes are spread as follows, per atom of the crystal. Each mode is divided among the elements by their shares of its kinetic energy.

| Frequency (THz) | All | F | Ga | Sb |
| --- | --- | --- | --- | --- |
| 0.00 to 0.66 | 0.0114 | 0.0041 | 0.0011 | 0.0062 |
| 0.66 to 1.33 | 0.1035 | 0.0413 | 0.0057 | 0.0565 |
| 1.33 to 1.99 | 0.1733 | 0.0733 | 0.0092 | 0.0908 |
| 1.99 to 2.65 | 0.2173 | 0.1059 | 0.0093 | 0.1020 |
| 2.65 to 3.32 | 0.2187 | 0.1379 | 0.0102 | 0.0706 |
| 3.32 to 3.98 | 0.1643 | 0.1190 | 0.0097 | 0.0356 |
| 3.98 to 4.64 | 0.1374 | 0.1013 | 0.0106 | 0.0255 |
| 4.64 to 5.31 | 0.1250 | 0.0998 | 0.0098 | 0.0154 |
| 5.31 to 5.97 | 0.1600 | 0.1338 | 0.0142 | 0.0121 |
| 5.97 to 6.63 | 0.1633 | 0.1369 | 0.0152 | 0.0112 |
| 6.63 to 7.30 | 0.1511 | 0.1275 | 0.0132 | 0.0104 |
| 7.30 to 7.96 | 0.1658 | 0.1400 | 0.0123 | 0.0135 |
| 7.96 to 8.62 | 0.1307 | 0.1036 | 0.0158 | 0.0113 |
| 8.62 to 9.29 | 0.1125 | 0.0912 | 0.0079 | 0.0134 |
| 9.29 to 9.95 | 0.0423 | 0.0342 | 0.0057 | 0.0024 |
| 9.95 to 10.61 | 0.0520 | 0.0415 | 0.0074 | 0.0031 |
| 10.61 to 11.28 | 0.0832 | 0.0712 | 0.0097 | 0.0023 |
| 11.28 to 11.94 | 0.0336 | 0.0305 | 0.0025 | 0.0006 |
| 11.94 to 12.60 | 0.0683 | 0.0621 | 0.0056 | 0.0007 |
| 12.60 to 13.27 | 0.0403 | 0.0371 | 0.0026 | 0.0005 |
| 13.27 to 13.93 | 0.0235 | 0.0198 | 0.0033 | 0.0003 |
| 13.93 to 14.59 | 0.0486 | 0.0400 | 0.0079 | 0.0007 |
| 14.59 to 15.26 | 0.0440 | 0.0364 | 0.0070 | 0.0006 |
| 15.26 to 15.92 | 0.0730 | 0.0638 | 0.0073 | 0.0019 |
| 15.92 to 16.58 | 0.0760 | 0.0659 | 0.0044 | 0.0056 |
| 16.58 to 17.24 | 0.0931 | 0.0813 | 0.0008 | 0.0110 |
| 17.24 to 17.91 | 0.0728 | 0.0639 | 0.0019 | 0.0071 |
| 17.91 to 18.57 | 0.0738 | 0.0638 | 0.0008 | 0.0091 |
| 18.57 to 19.23 | 0.1028 | 0.0886 | 0.0012 | 0.0130 |
| 19.23 to 19.90 | 0.0370 | 0.0340 | 0.0018 | 0.0012 |

#### Heat capacity and entropy

With x = hν/kT, a mode adds k·x²eˣ/(eˣ − 1)² to the heat capacity, k[x/(eˣ − 1) − ln(1 − e⁻ˣ)] to the entropy, and hν/2 + kT ln(1 − e⁻ˣ) to the free energy. These are averaged over the mesh, and given per atom. The mean square frequency is 95.03 THz², which corresponds to a Debye temperature of (h/k)·√(5⟨ν²⟩/3) = 604 K.

| T (K) | Free energy (meV) | Energy (meV) | Entropy (k) | Cv (k) | Cv (J/(g K)) |
| --- | --- | --- | --- | --- | --- |
| 0 | 50.03 | 50.03 | 0.0000 | 0.0000 | 0.0000 |
| 30 | 49.90 | 50.33 | 0.1676 | 0.3419 | 0.0694 |
| 40 | 49.70 | 50.71 | 0.2907 | 0.5216 | 0.1059 |
| 50 | 49.40 | 51.23 | 0.4257 | 0.6932 | 0.1407 |
| 75 | 48.10 | 53.15 | 0.7814 | 1.0755 | 0.2183 |
| 100 | 46.03 | 55.81 | 1.1352 | 1.3880 | 0.2817 |
| 125 | 43.22 | 59.09 | 1.4732 | 1.6419 | 0.3332 |
| 150 | 39.70 | 62.85 | 1.7915 | 1.8502 | 0.3755 |
| 200 | 30.71 | 71.55 | 2.3697 | 2.1641 | 0.4392 |
| 250 | 19.38 | 81.36 | 2.8771 | 2.3784 | 0.4827 |
| 300 | 6.00 | 91.95 | 3.3246 | 2.5260 | 0.5126 |
| 350 | −9.20 | 103.07 | 3.7222 | 2.6296 | 0.5336 |
| 400 | −26.02 | 114.56 | 4.0785 | 2.7041 | 0.5487 |
| 450 | −44.29 | 126.34 | 4.4003 | 2.7589 | 0.5599 |
| 500 | −63.89 | 138.32 | 4.6932 | 2.8002 | 0.5682 |
| 600 | −106.62 | 162.71 | 5.2092 | 2.8567 | 0.5797 |
| 700 | −153.46 | 187.50 | 5.6524 | 2.8924 | 0.5870 |
| 800 | −203.88 | 212.53 | 6.0403 | 2.9163 | 0.5918 |
| 900 | −257.44 | 237.74 | 6.3848 | 2.9330 | 0.5952 |
| 1000 | −313.82 | 263.07 | 6.6945 | 2.9452 | 0.5977 |

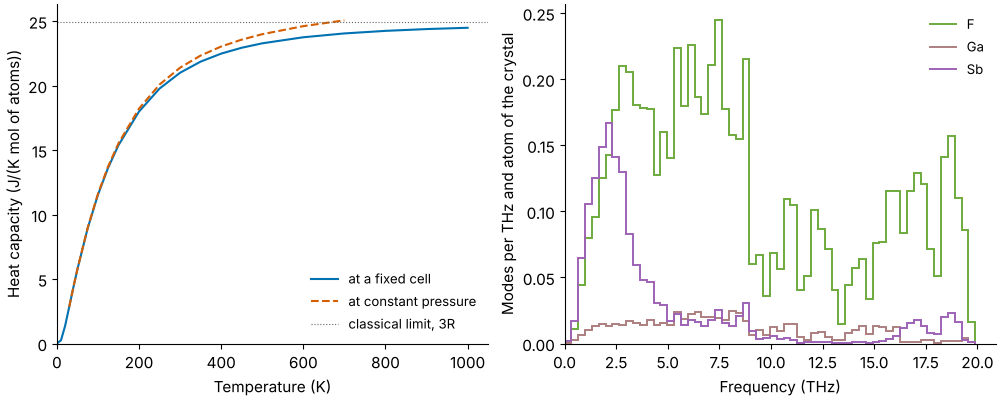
The lattice's heat capacity in S4 (left), and the density of the phonons from which it comes, divided among the elements by their shares of each mode's kinetic energy (right). The curve at constant pressure ends before the strain from warming passes 1.7% in the mean or 3% in one direction.

#### Stiffness

The cell was strained by ±0.6% in each of the six Voigt directions, with shears as engineering strains, and its atoms were relaxed each time. x, y and z are the Cartesian axes in which the conventional cell's unit vectors are a = (1.000, 0.000, 0.000), b = (−0.117, 0.993, 0.000), c = (−0.207, −0.157, 0.966). Stresses are in GPa, and positive in tension.

| Strain | xx | yy | zz | yz | xz | xy | Energy (meV/atom) | Largest shift (Å) |
| --- | --- | --- | --- | --- | --- | --- | --- | --- |
| +xx | 0.221 | 0.108 | 0.115 | 0.018 | −0.002 | −0.005 | 0.062 | 0.023 |
| −xx | −0.234 | −0.112 | −0.117 | −0.017 | 0.002 | 0.005 | 0.067 | 0.022 |
| +yy | 0.107 | 0.375 | 0.056 | 0.037 | 0.023 | −0.047 | 0.107 | 0.019 |
| −yy | −0.114 | −0.394 | −0.059 | −0.039 | −0.023 | 0.051 | 0.110 | 0.018 |
| +zz | 0.112 | 0.054 | 0.427 | 0.122 | 0.025 | 0.065 | 0.120 | 0.021 |
| −zz | −0.119 | −0.061 | −0.437 | −0.122 | −0.025 | −0.064 | 0.123 | 0.024 |
| +yz | 0.017 | 0.038 | 0.122 | 0.081 | 0.020 | 0.022 | 0.025 | 0.018 |
| −yz | −0.018 | −0.039 | −0.122 | −0.079 | −0.021 | −0.021 | 0.022 | 0.017 |
| +xz | −0.003 | 0.024 | 0.022 | 0.021 | 0.091 | 0.002 | 0.026 | 0.018 |
| −xz | 0.001 | −0.022 | −0.027 | −0.020 | −0.090 | −0.002 | 0.025 | 0.017 |
| +xy | −0.006 | −0.050 | 0.065 | 0.022 | 0.003 | 0.083 | 0.025 | 0.014 |
| −xy | 0.004 | 0.050 | −0.065 | −0.021 | −0.002 | −0.084 | 0.024 | 0.014 |

Each column of the stiffness is the difference between two such stresses over 0.012. So C₁₁ = (0.221 − (−0.234))/0.012 = 37.9 GPa. Making the matrix symmetric and giving it the relaxed structure's symmetry changes no entry by more than 0.1 GPa.

| C (GPa) | xx | yy | zz | yz | xz | xy |
| --- | --- | --- | --- | --- | --- | --- |
| xx | 37.9 | 18.3 | 19.3 | 2.9 | −0.3 | −0.8 |
| yy | 18.3 | 64.1 | 9.6 | 6.4 | 3.8 | −8.2 |
| zz | 19.3 | 9.6 | 72.0 | 20.3 | 4.1 | 10.8 |
| yz | 2.9 | 6.4 | 20.3 | 13.3 | 3.4 | 3.6 |
| xz | −0.3 | 3.8 | 4.1 | 3.4 | 15.2 | 0.4 |
| xy | −0.8 | −8.2 | 10.8 | 3.6 | 0.4 | 14.0 |

Its least eigenvalue is 5.8 GPa, so it resists every strain. Its inverse is the compliance S, and one over the sum of S's upper left nine entries is the static bulk modulus under even pressure, 21.8 GPa.

#### Grüneisen parameters

The force constants were calculated again in each of the twelve strained cells. A mode with eigenvector e and angular frequency ω then has γᵢ = −⟨e|∂D/∂εᵢ|e⟩/(2ω²) = −∂ln ω/∂εᵢ, where D is the dynamical matrix, and its volume parameter is the mean of γ along x, y and z. The optical modes at Γ are these. Modes within 0.005 THz share their mean. No separate long-range electric term is added to the phonons, so the splitting of longitudinal from transverse optical modes is missing at Γ and rough near it.

| Mode | THz | Mostly | γ xx | γ yy | γ zz | γ volume |
| --- | --- | --- | --- | --- | --- | --- |
| 4 | 1.13 | Sb 55% | 0.65 | 2.81 | −0.16 | 1.10 |
| 5 | 1.18 | F 45% | 1.37 | 1.26 | −2.64 | 0.00 |
| 6 | 1.47 | Sb 48% | 1.59 | 1.48 | −0.63 | 0.81 |
| 7 | 1.59 | Sb 54% | 1.81 | 1.69 | −0.37 | 1.05 |
| 8 | 1.63 | Sb 56% | 2.16 | 0.53 | −0.55 | 0.71 |
| 9 | 1.84 | Sb 68% | 1.18 | 2.19 | 2.43 | 1.93 |
| 10 | 2.03 | Sb 58% | 1.40 | 1.24 | 0.57 | 1.07 |
| 11 | 2.19 | Sb 55% | 1.28 | 0.80 | 2.13 | 1.40 |
| 12 | 2.25 | Sb 54% | 1.39 | 1.44 | 0.70 | 1.18 |
| 13 | 2.36 | F 57% | 1.82 | 0.66 | 0.85 | 1.11 |
| 14 | 2.56 | F 62% | 1.10 | 0.42 | 1.02 | 0.85 |
| 15 | 2.57 | F 63% | 0.96 | 0.59 | 2.27 | 1.28 |
| 16 | 2.72 | F 60% | 1.95 | 0.59 | −0.13 | 0.80 |
| 17 | 2.89 | F 55% | 1.62 | 0.79 | 1.05 | 1.15 |
| 18 | 2.95 | F 67% | 1.44 | 0.63 | 1.23 | 1.10 |
| 19 | 3.13 | F 69% | 1.39 | 1.69 | −0.37 | 0.90 |
| 20 | 3.20 | F 73% | 1.40 | 0.98 | 1.82 | 1.40 |
| 21 | 3.36 | F 77% | 1.66 | 1.60 | 0.74 | 1.33 |
| 22 | 3.44 | F 84% | 2.03 | 1.14 | 1.72 | 1.63 |
| 23 | 3.68 | F 72% | 0.97 | 1.67 | 1.18 | 1.27 |
| 24 | 3.78 | F 73% | 1.27 | 0.70 | 1.20 | 1.06 |
| 25 | 3.88 | F 86% | 2.28 | 0.44 | 1.39 | 1.37 |
| 26 | 4.15 | F 68% | 0.71 | 1.17 | 0.80 | 0.89 |
| 27 | 4.27 | F 63% | 0.98 | 1.30 | 1.52 | 1.26 |
| 28 | 4.37 | F 73% | 0.42 | 1.40 | 1.22 | 1.01 |
| 29 | 4.65 | F 79% | 0.81 | 0.39 | 1.13 | 0.78 |
| 30 | 4.79 | F 84% | 1.93 | 0.75 | 1.03 | 1.24 |
| 31 | 4.94 | F 83% | 0.87 | 1.17 | 0.77 | 0.94 |
| 32 | 5.06 | F 80% | 1.09 | 0.95 | 0.77 | 0.94 |
| 33 | 5.29 | F 84% | 0.46 | 1.04 | 0.98 | 0.83 |
| 34 | 5.43 | F 82% | 0.84 | 1.05 | 0.87 | 0.92 |
| 35 | 5.54 | F 86% | 0.75 | 0.58 | 0.70 | 0.68 |
| 36 | 5.75 | F 83% | 0.49 | 0.43 | 1.12 | 0.68 |
| 37 | 5.95 | F 92% | 0.65 | 0.68 | 0.52 | 0.62 |
| 38 | 6.11 | F 83% | 1.06 | 1.17 | 0.56 | 0.93 |
| 39 | 6.35 | F 80% | 0.62 | 0.76 | 0.85 | 0.74 |
| 40 | 6.36 | F 76% | 0.73 | 1.04 | 0.93 | 0.90 |
| 41 | 6.57 | F 84% | 0.31 | 0.03 | 0.39 | 0.24 |
| 42 | 6.60 | F 86% | 0.50 | 0.75 | 0.70 | 0.65 |
| 43 | 6.80 | F 87% | 0.69 | 0.33 | 0.52 | 0.51 |
| 44 | 7.00 | F 84% | 0.52 | 0.43 | 0.42 | 0.46 |
| 45 | 7.18 | F 88% | 0.32 | 0.35 | 0.45 | 0.37 |
| 46 | 7.26 | F 87% | 0.95 | 0.65 | 0.53 | 0.71 |
| 47 | 7.36 | F 84% | 0.25 | 0.38 | 0.65 | 0.42 |
| 48 | 7.54 | F 77% | 0.80 | 0.23 | 1.09 | 0.71 |
| 49 | 7.59 | F 86% | 0.62 | 0.38 | 0.51 | 0.50 |
| 50 | 7.81 | F 74% | 0.46 | 0.56 | 0.57 | 0.53 |
| 51 | 7.94 | F 86% | 0.66 | 0.53 | 0.87 | 0.69 |
| 52 | 8.24 | F 72% | 0.35 | 0.63 | 0.63 | 0.54 |
| 53 | 8.38 | F 82% | 0.71 | 0.49 | 0.80 | 0.66 |
| 54 | 8.42 | F 74% | 0.58 | 0.22 | 0.70 | 0.50 |
| 55 | 8.72 | F 64% | 0.60 | 0.47 | 1.35 | 0.81 |
| 56 | 8.83 | F 90% | 0.32 | 0.67 | 0.74 | 0.58 |
| 57 | 8.98 | F 73% | 0.56 | 0.36 | 0.80 | 0.57 |
| 58 | 9.47 | F 79% | 0.47 | 0.82 | 0.66 | 0.65 |
| 59 | 10.06 | F 84% | 0.60 | 1.30 | 0.85 | 0.91 |
| 60 | 10.41 | F 81% | 0.81 | 1.59 | 0.12 | 0.84 |
| 61 | 10.93 | F 80% | 0.41 | 1.03 | 0.70 | 0.72 |
| 62 | 11.19 | F 95% | 0.76 | 0.81 | 1.52 | 1.03 |
| 63 | 11.65 | F 95% | 0.96 | 0.80 | 2.12 | 1.29 |
| 64 | 11.95 | F 98% | 0.79 | 0.67 | 1.57 | 1.01 |
| 65 | 12.19 | F 87% | 0.46 | 0.49 | 0.64 | 0.53 |
| 66 | 12.65 | F 89% | 0.62 | 0.85 | 1.21 | 0.89 |
| 67 | 14.06 | F 89% | 0.64 | 0.91 | 0.24 | 0.60 |
| 68 | 14.47 | F 82% | 0.10 | 0.43 | 0.74 | 0.42 |
| 69 | 15.09 | F 85% | 0.39 | 0.49 | 1.06 | 0.65 |
| 70 | 15.47 | F 82% | 0.16 | 0.06 | 0.54 | 0.26 |
| 71 | 15.67 | F 87% | 0.03 | −0.82 | −0.23 | −0.34 |
| 72 | 15.85 | F 89% | 0.19 | 0.38 | 0.34 | 0.30 |
| 73 | 15.91 | F 89% | 0.47 | 0.56 | 0.42 | 0.48 |
| 74 | 16.36 | F 87% | −0.61 | −0.25 | −0.23 | −0.36 |
| 75 | 16.45 | F 87% | −0.61 | −0.32 | −0.16 | −0.37 |
| 76 | 16.68 | F 88% | −0.35 | −0.35 | −0.43 | −0.38 |
| 77 | 16.93 | F 88% | −0.32 | −0.14 | −0.37 | −0.28 |
| 78 | 17.51 | F 86% | −0.15 | −0.06 | −0.08 | −0.10 |
| 79 | 17.74 | F 89% | 0.02 | 0.02 | 0.20 | 0.08 |
| 80 | 18.31 | F 86% | −0.19 | −0.14 | −0.21 | −0.18 |
| 81 | 18.58 | F 86% | −0.01 | −0.07 | 0.02 | −0.02 |
| 82 | 18.69 | F 85% | −0.06 | −0.06 | 0.17 | 0.01 |
| 83 | 18.98 | F 86% | 0.00 | −0.12 | −0.07 | −0.06 |
| 84 | 19.37 | F 95% | 1.01 | 0.83 | −0.34 | 0.50 |

Over the whole mesh, with the branches numbered by frequency at each wave vector:

| Branch | Range (THz) | Mean γ | Its standard deviation | Heat capacity at 300 K (k) | Mostly |
| --- | --- | --- | --- | --- | --- |
| 1 | 0.67i to 1.12 | 0.82 | 1.21 | 0.960 | Sb 54% |
| 2 | 0.23i to 1.28 | 1.40 | 0.67 | 0.995 | Sb 56% |
| 3 | 0.25 to 1.49 | 1.43 | 0.59 | 0.997 | Sb 55% |
| 4 | 0.93 to 1.72 | 1.28 | 0.52 | 0.996 | Sb 53% |
| 5 | 1.09 to 1.81 | 1.04 | 0.40 | 0.995 | Sb 51% |
| 6 | 1.27 to 1.88 | 1.23 | 0.34 | 0.994 | Sb 51% |
| 7 | 1.50 to 2.02 | 1.24 | 0.30 | 0.993 | Sb 52% |
| 8 | 1.63 to 2.09 | 1.28 | 0.25 | 0.992 | Sb 51% |
| 9 | 1.81 to 2.21 | 1.37 | 0.26 | 0.991 | Sb 54% |
| 10 | 1.97 to 2.31 | 1.35 | 0.25 | 0.990 | Sb 53% |
| 11 | 2.12 to 2.39 | 1.28 | 0.26 | 0.989 | Sb 51% |
| 12 | 2.22 to 2.50 | 1.10 | 0.32 | 0.988 | F 50% |
| 13 | 2.29 to 2.63 | 1.07 | 0.21 | 0.987 | F 53% |
| 14 | 2.44 to 2.70 | 1.10 | 0.21 | 0.986 | F 55% |
| 15 | 2.57 to 2.78 | 1.17 | 0.20 | 0.985 | F 59% |
| 16 | 2.68 to 2.88 | 1.19 | 0.21 | 0.984 | F 59% |
| 17 | 2.76 to 3.00 | 1.23 | 0.26 | 0.983 | F 59% |
| 18 | 2.87 to 3.06 | 1.09 | 0.25 | 0.981 | F 65% |
| 19 | 2.98 to 3.21 | 1.04 | 0.23 | 0.980 | F 66% |
| 20 | 3.10 to 3.33 | 1.11 | 0.20 | 0.978 | F 68% |
| 21 | 3.22 to 3.50 | 1.25 | 0.22 | 0.976 | F 70% |
| 22 | 3.33 to 3.60 | 1.20 | 0.26 | 0.975 | F 72% |
| 23 | 3.49 to 3.73 | 1.16 | 0.21 | 0.973 | F 71% |
| 24 | 3.62 to 3.88 | 1.22 | 0.27 | 0.970 | F 74% |
| 25 | 3.72 to 4.07 | 1.15 | 0.22 | 0.968 | F 74% |
| 26 | 3.89 to 4.18 | 1.08 | 0.26 | 0.965 | F 74% |
| 27 | 4.04 to 4.32 | 0.96 | 0.23 | 0.963 | F 73% |
| 28 | 4.22 to 4.53 | 0.85 | 0.20 | 0.960 | F 73% |
| 29 | 4.43 to 4.75 | 0.88 | 0.13 | 0.956 | F 77% |
| 30 | 4.61 to 4.89 | 0.94 | 0.17 | 0.953 | F 77% |
| 31 | 4.75 to 5.11 | 0.85 | 0.11 | 0.949 | F 80% |
| 32 | 4.94 to 5.28 | 0.81 | 0.16 | 0.946 | F 83% |
| 33 | 5.14 to 5.55 | 0.77 | 0.12 | 0.941 | F 82% |
| 34 | 5.30 to 5.64 | 0.78 | 0.13 | 0.939 | F 83% |
| 35 | 5.45 to 5.78 | 0.77 | 0.10 | 0.936 | F 84% |
| 36 | 5.60 to 6.00 | 0.73 | 0.12 | 0.932 | F 84% |
| 37 | 5.77 to 6.13 | 0.76 | 0.09 | 0.928 | F 85% |
| 38 | 5.87 to 6.26 | 0.77 | 0.11 | 0.925 | F 86% |
| 39 | 5.98 to 6.38 | 0.70 | 0.12 | 0.922 | F 84% |
| 40 | 6.13 to 6.52 | 0.71 | 0.10 | 0.919 | F 83% |
| 41 | 6.33 to 6.64 | 0.58 | 0.15 | 0.915 | F 82% |
| 42 | 6.43 to 6.82 | 0.62 | 0.10 | 0.911 | F 83% |
| 43 | 6.66 to 7.00 | 0.60 | 0.10 | 0.906 | F 85% |
| 44 | 6.84 to 7.20 | 0.60 | 0.13 | 0.902 | F 84% |
| 45 | 7.08 to 7.29 | 0.58 | 0.11 | 0.897 | F 85% |
| 46 | 7.17 to 7.46 | 0.51 | 0.11 | 0.894 | F 84% |
| 47 | 7.32 to 7.54 | 0.51 | 0.09 | 0.891 | F 84% |
| 48 | 7.46 to 7.72 | 0.56 | 0.08 | 0.887 | F 85% |
| 49 | 7.54 to 7.80 | 0.59 | 0.10 | 0.884 | F 85% |
| 50 | 7.64 to 7.93 | 0.62 | 0.07 | 0.880 | F 84% |
| 51 | 7.90 to 8.22 | 0.59 | 0.06 | 0.873 | F 81% |
| 52 | 7.97 to 8.35 | 0.61 | 0.05 | 0.869 | F 81% |
| 53 | 8.24 to 8.51 | 0.65 | 0.08 | 0.863 | F 77% |
| 54 | 8.45 to 8.70 | 0.67 | 0.07 | 0.857 | F 79% |
| 55 | 8.66 to 8.85 | 0.72 | 0.05 | 0.852 | F 80% |
| 56 | 8.76 to 8.98 | 0.64 | 0.09 | 0.847 | F 83% |
| 57 | 8.89 to 9.20 | 0.68 | 0.06 | 0.844 | F 80% |
| 58 | 9.32 to 9.76 | 0.67 | 0.04 | 0.827 | F 81% |
| 59 | 9.78 to 10.30 | 0.83 | 0.06 | 0.809 | F 79% |
| 60 | 10.34 to 10.86 | 0.90 | 0.17 | 0.792 | F 82% |
| 61 | 10.69 to 11.05 | 0.91 | 0.13 | 0.782 | F 85% |
| 62 | 10.86 to 11.39 | 0.97 | 0.16 | 0.773 | F 87% |
| 63 | 11.27 to 12.15 | 0.98 | 0.18 | 0.753 | F 91% |
| 64 | 11.91 to 12.47 | 0.76 | 0.17 | 0.738 | F 92% |
| 65 | 12.26 to 12.79 | 0.67 | 0.17 | 0.724 | F 90% |
| 66 | 12.64 to 13.66 | 0.80 | 0.09 | 0.708 | F 92% |
| 67 | 13.42 to 14.21 | 0.66 | 0.10 | 0.675 | F 85% |
| 68 | 14.08 to 14.66 | 0.37 | 0.07 | 0.656 | F 81% |
| 69 | 14.68 to 15.23 | 0.74 | 0.15 | 0.633 | F 82% |
| 70 | 15.15 to 15.56 | 0.47 | 0.12 | 0.620 | F 84% |
| 71 | 15.56 to 15.87 | 0.17 | 0.26 | 0.605 | F 90% |
| 72 | 15.78 to 16.19 | 0.14 | 0.29 | 0.595 | F 87% |
| 73 | 15.94 to 16.58 | −0.01 | 0.40 | 0.584 | F 86% |
| 74 | 16.38 to 16.85 | −0.36 | 0.03 | 0.572 | F 87% |
| 75 | 16.47 to 17.16 | −0.25 | 0.06 | 0.563 | F 87% |
| 76 | 16.69 to 17.33 | −0.18 | 0.13 | 0.555 | F 88% |
| 77 | 16.98 to 17.55 | −0.06 | 0.15 | 0.546 | F 88% |
| 78 | 17.51 to 17.77 | −0.04 | 0.21 | 0.536 | F 87% |
| 79 | 17.77 to 18.41 | −0.13 | 0.03 | 0.515 | F 87% |
| 80 | 18.22 to 18.54 | −0.08 | 0.05 | 0.508 | F 86% |
| 81 | 18.46 to 18.82 | −0.05 | 0.02 | 0.499 | F 86% |
| 82 | 18.71 to 19.07 | −0.04 | 0.04 | 0.493 | F 86% |
| 83 | 18.92 to 19.36 | −0.01 | 0.06 | 0.485 | F 86% |
| 84 | 19.37 to 19.90 | 0.45 | 0.03 | 0.471 | F 92% |

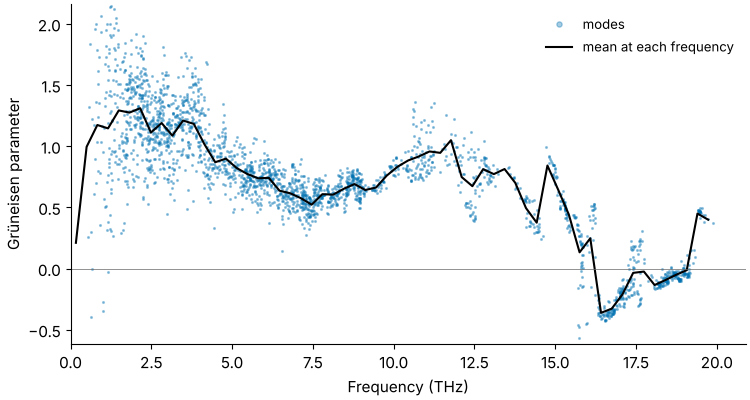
The volume Grüneisen parameters of 2,500 modes of S4 picked at random from the mesh, of which 16 lie outside the plot. A positive one softens as the crystal swells. Modes with a negative one hold 7.6% of the heat capacity at 300 K.

#### Expansion to first order

Warming at a fixed cell builds up a thermal pressure, positive in compression, whose slope with temperature is Σ c·γᵢ/V over the modes, where c is a mode's heat capacity. Letting the cell yield turns that into α = S·Σ c·γ/V. At 300 K, Cv = 2.5260 k per atom and V = 15.002 Å³ per atom, so Cv/V = 2.3247 MPa/K.

| Direction | γ, weighted by heat capacity | Thermal pressure's slope (MPa/K) | α (10⁻⁶/K) |
| --- | --- | --- | --- |
| xx | 0.933 | 2.170 | 43.03 |
| yy | 0.785 | 1.824 | 15.44 |
| zz | 0.703 | 1.635 | 17.01 |
| yz | 0.093 | 0.216 | −25.58 |
| xz | 0.019 | 0.044 | 1.27 |
| xy | −0.059 | −0.138 | −4.83 |

The first three add up to a volume coefficient of 75.5×10⁻⁶/K, and the shears are engineering strains. The tensor's principal values are 3.4, 28.7, 43.4×10⁻⁶/K. Zero-point motion alone swells the static cell by 0.87% in volume. The heat capacity at constant pressure adds T·V·α·C·α, which is 0.0471 k per atom at 300 K.

| T (K) | γ = αBV/Cv | α along a (10⁻⁶/K) | along b | along c | α volume | Volume over the static one (%) | Cp (J/(K mol of atoms)) |
| --- | --- | --- | --- | --- | --- | --- | --- |
| 30 | 1.226 | 14.59 | 3.04 | 2.41 | 17.68 | 0.886 | 2.845 |
| 40 | 1.195 | 19.51 | 4.73 | 5.33 | 26.28 | 0.908 | 4.345 |
| 50 | 1.146 | 23.34 | 6.24 | 7.92 | 33.52 | 0.938 | 5.778 |
| 75 | 1.029 | 29.90 | 9.15 | 12.59 | 46.69 | 1.040 | 8.981 |
| 100 | 0.945 | 33.97 | 11.19 | 15.53 | 55.34 | 1.168 | 11.611 |
| 125 | 0.885 | 36.67 | 12.67 | 17.47 | 61.29 | 1.314 | 13.759 |
| 150 | 0.839 | 38.52 | 13.74 | 18.79 | 65.49 | 1.473 | 15.530 |
| 200 | 0.775 | 40.85 | 15.13 | 20.35 | 70.75 | 1.815 | 18.221 |
| 250 | 0.735 | 42.19 | 15.91 | 21.13 | 73.71 | 2.177 | 20.085 |
| 300 | 0.708 | 43.03 | 16.38 | 21.56 | 75.49 | 2.550 | 21.394 |
| 350 | 0.691 | 43.59 | 16.68 | 21.81 | 76.63 | 2.931 | 22.336 |
| 400 | 0.679 | 43.97 | 16.88 | 21.97 | 77.40 | 3.316 | 23.035 |
| 450 | 0.670 | 44.25 | 17.02 | 22.07 | 77.94 | 3.704 | 23.569 |
| 500 | 0.663 | 44.45 | 17.13 | 22.14 | 78.34 | 4.095 | 23.990 |
| 600 | 0.655 | 44.73 | 17.26 | 22.23 | 78.86 | 4.881 | 24.614 |
| 700 | 0.649 | 44.90 | 17.35 | 22.28 | 79.19 | 5.672 | 25.065 |

Under 30 K the mesh is too coarse for the few modes that count. By 800 K the strain from warming has passed 1.7% in the mean or 3% in one direction, and a theory of first order gives no value.

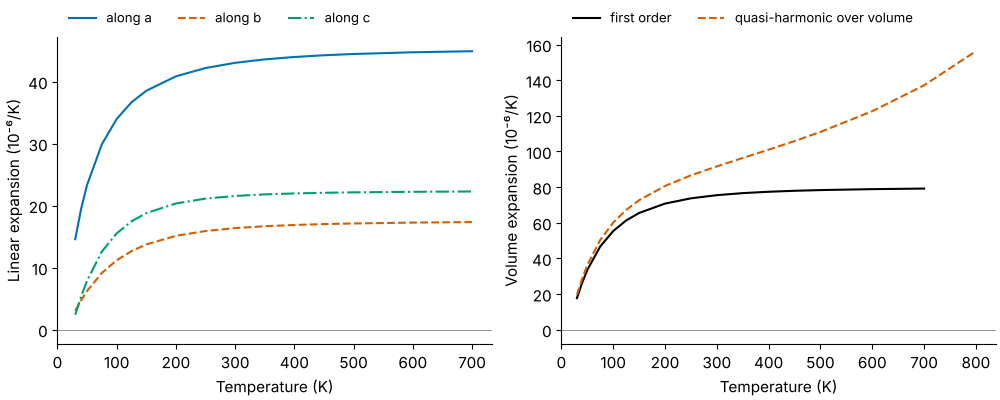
The coefficients of thermal expansion of S4, along the conventional cell's axes to first order (left) and of its volume (right). The first-order curves end before the strain from warming passes 1.7% in the mean or 3% in one direction. The quasi-harmonic curve ends where its least free energy leaves the volumes in the fit, or at 1,000 K.

#### The quasi-harmonic approximation over volume

At each of these volumes the cell's shape and the atoms were relaxed in the static potential, and the phonons were calculated again. Energies are in meV per atom, the static one being measured from the static minimum.

| Change (%) | Volume (Å³/atom) | Static energy | Static pressure (GPa) | Lowest mode (THz) | Mean (THz) | Phonons' free energy at 0 K | 300 K | 600 K | 900 K | In the fit |
| --- | --- | --- | --- | --- | --- | --- | --- | --- | --- | --- |
| −3.5 | 14.477 | 1.37 | 0.871 | 0.69i | 8.165 | 50.65 | 7.75 | −103.28 | −252.48 | yes |
| −2.0 | 14.702 | 0.43 | 0.472 | 0.69i | 8.123 | 50.39 | 7.02 | −104.67 | −254.55 | yes |
| −1.0 | 14.852 | 0.11 | 0.228 | 0.67i | 8.094 | 50.21 | 6.51 | −105.65 | −256.00 | yes |
| 0.0 | 15.002 | 0.00 | 0.000 | 0.67i | 8.065 | 50.03 | 6.00 | −106.62 | −257.44 | yes |
| 1.0 | 15.152 | 0.10 | −0.210 | 0.66i | 8.036 | 49.85 | 5.46 | −107.65 | −258.98 | yes |
| 2.0 | 15.302 | 0.39 | −0.403 | 0.67i | 8.008 | 49.68 | 4.93 | −108.66 | −260.48 | yes |
| 3.5 | 15.527 | 1.14 | −0.667 | 0.67i | 7.967 | 49.42 | 4.14 | −110.18 | −262.74 | yes |
| 5.0 | 15.752 | 2.24 | −0.898 | 0.66i | 7.928 | 49.18 | 3.37 | −111.66 | −264.94 | yes |
| 7.0 | 16.052 | 4.18 | −1.164 | 0.65i | 7.877 | 48.87 | 2.34 | −113.64 | −267.89 | yes |
| 9.5 | 16.427 | 7.24 | −1.438 | 0.64i | 7.817 | 48.49 | 1.10 | −116.04 | −271.46 | yes |

Modes that are imaginary or under 0.1 THz are left out of the sums, and take their entropy with them. So the fit uses the longest run of volumes round the static one in which a real lowest mode keeps a third of its frequency, the share that is left out changes by under 0.05%, the cell relaxed, and the results lie on smooth curves.

The static energy is fitted by a third-order Birch–Murnaghan curve, which gives the calculated pressures within 0.01 GPa, and the phonons' free energy by a parabola, which misses it at 300 K by at most 0.036 meV per atom. Their sum F is least at the equilibrium volume. There B = V·∂²F/∂V², α = (∂s/∂V)/B with s the entropy, and Cp = Cv + T·V·B·α².

| T (K) | Volume (Å³/atom) | B (GPa) | α volume (10⁻⁶/K) | The same to first order | Cp (J/(K mol of atoms)) |
| --- | --- | --- | --- | --- | --- |
| 0 | 15.1337 | 20.8 | 0.0 | 0.0 | 0.000 |
| 50 | 15.1454 | 20.6 | 36.2 | 33.5 | 5.841 |
| 75 | 15.1619 | 20.4 | 50.4 | 46.7 | 9.045 |
| 100 | 15.1829 | 20.2 | 60.1 | 55.3 | 11.675 |
| 125 | 15.2073 | 20.0 | 67.2 | 61.3 | 13.821 |
| 150 | 15.2341 | 19.7 | 72.7 | 65.5 | 15.591 |
| 200 | 15.2926 | 19.1 | 80.7 | 70.8 | 18.280 |
| 250 | 15.3570 | 18.5 | 86.6 | 73.7 | 20.148 |
| 300 | 15.4252 | 17.9 | 91.6 | 75.5 | 21.467 |
| 350 | 15.4979 | 17.3 | 96.3 | 76.6 | 22.429 |
| 400 | 15.5749 | 16.7 | 101.0 | 77.4 | 23.157 |
| 450 | 15.6554 | 16.0 | 105.8 | 77.9 | 23.732 |
| 500 | 15.7407 | 15.3 | 111.0 | 78.3 | 24.207 |
| 600 | 15.9250 | 14.0 | 122.6 | 78.9 | 24.987 |
| 700 | 16.1327 | 12.5 | 137.1 | 79.2 | 25.676 |
| 800 | 16.3706 | 11.0 | 156.3 | none | 26.394 |

By 900 K the least free energy has left the volumes in the fit, and no value is given.

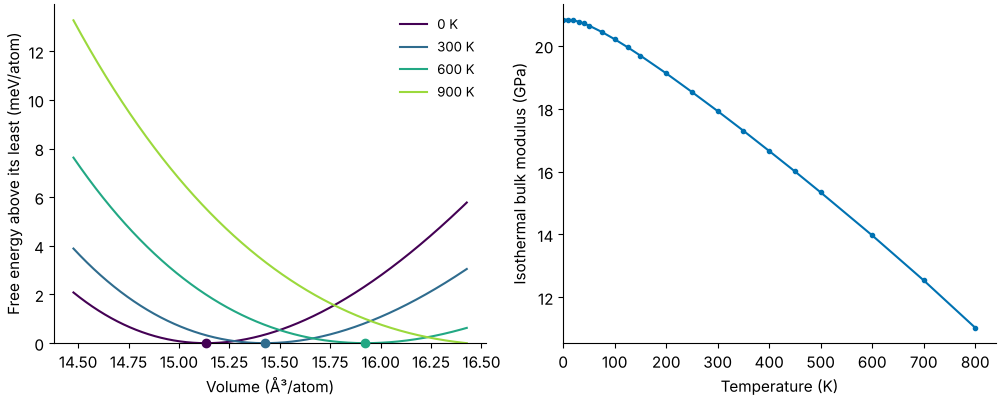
The fitted quasi-harmonic free energy of S4 against volume, each curve measured from its own lowest value, with a dot on each minimum that lies inside the range (left). The bulk modulus is the curvature at the minimum (right).

#### Error bars

The first-order calculation was repeated with a supercell of 1204 atoms, a mesh of 10×6×4 and strains of ±1.0%. Its lowest mode is 0.23i THz. At 300 K the two runs give the following.

| Run | α along a (10⁻⁶/K) | along b | along c | α volume | γ = αBV/Cv | Static B (GPa) | Cp (J/(K mol of atoms)) | Entropy (J/(K mol of atoms)) |
| --- | --- | --- | --- | --- | --- | --- | --- | --- |
| Main | 43.03 | 16.38 | 21.56 | 75.49 | 0.71 | 21.82 | 21.39 | 27.64 |
| Repeated | 43.82 | 15.95 | 21.68 | 76.00 | 0.71 | 21.84 | 21.40 | 27.67 |

The fit over volume was repeated without an outer volume.

| Fit | B (GPa) | α volume (10⁻⁶/K) |
| --- | --- | --- |
| All volumes | 17.92 | 91.63 |
| Without the smallest | 18.14 | 91.19 |
| Without the largest | 17.67 | 93.79 |

The potential was tested against r²SCAN+rVV10 in a cell of 28 atoms of S4, at rest and with every atom moved at random by about 0.06 Å along each axis, one way and then the opposite way. The part of the forces that changes sign is harmonic, and the part that keeps its sign is anharmonic.

| Part | DFT's rms force (eV/Å) | The potential's over DFT's, by least squares | Rms miss |
| --- | --- | --- | --- |
| Harmonic | 0.7610 | 0.98 | 5% |
| Anharmonic | 0.2723 | 0.98 | 3% |

Scaling each set of constants to match DFT gives a further row. The expansion goes as the cubic constants over the square of the harmonic ones, γ as their plain ratio, B as the harmonic ones, and the entropy as −1.5R times their logarithm.

| Value | Source | Arithmetic | Change |
| --- | --- | --- | --- |
| Volume expansion, first order (10⁻⁶/K) | supercell, mesh and strain | 76.00 − 75.49 | 0.51 |
| Volume expansion, first order (10⁻⁶/K) | the two theories | 91.63 − 75.49 | 16.14 |
| Volume expansion, first order (10⁻⁶/K) | the potential against DFT | 75.49 × (0.98²/0.98 − 1) | −1.51 |
| Volume expansion, quasi-harmonic over volume (10⁻⁶/K) | the two theories | 75.49 − 91.63 | −16.14 |
| Volume expansion, quasi-harmonic over volume (10⁻⁶/K) | the fit's range | 93.79 − 91.63 | 2.16 |
| Volume expansion, quasi-harmonic over volume (10⁻⁶/K) | the potential against DFT | 91.63 × (0.98²/0.98 − 1) | −1.83 |
| Grüneisen parameter, αBV/Cv | supercell, mesh and strain | 0.71 − 0.71 | 0.00 |
| Grüneisen parameter, αBV/Cv | the two theories | 16.14 × 0.0094, which is BV/Cv in 10⁶ K | 0.15 |
| Grüneisen parameter, αBV/Cv | the potential against DFT | 0.71 × (0.98/0.98 − 1) | 0.00 |
| Cp (J/(K mol of atoms)) | supercell, mesh and strain | 21.40 − 21.39 | 0.01 |
| Cp (J/(K mol of atoms)) | the expansion's bar | 2 × 16.22/75.49 × 0.39, which is Cp − Cv | 0.17 |
| Vibrational entropy (J/(K mol of atoms)) | supercell, mesh and strain | 27.67 − 27.64 | 0.03 |
| Vibrational entropy (J/(K mol of atoms)) | the potential against DFT | 1.5R × ln 0.98 | −0.25 |
| Static bulk modulus (GPa) | supercell, mesh and strain | 21.84 − 21.82 | 0.02 |
| Static bulk modulus (GPa) | the potential against DFT | 21.82 × (1/0.98 − 1) | 0.45 |
| Bulk modulus, quasi-harmonic over volume (GPa) | the fit's range | 17.67 − 17.92 | −0.25 |
| Bulk modulus, quasi-harmonic over volume (GPa) | the potential against DFT | 17.92 × (1/0.98 − 1) | 0.37 |

A value's bar is the root of the sum of the squares of its changes, and at least one in the last place that is printed.

### The polymorph's values

| At 300 K | Value | Error bar | The bar covers |
| --- | --- | --- | --- |
| Volume expansion, first order (10⁻⁶/K) | 75.5 | ±16.2 | supercell, mesh and strain; the two theories; the potential against DFT |
| Volume expansion, quasi-harmonic over volume (10⁻⁶/K) | 91.6 | ±16.4 | the two theories; the fit's range; the potential against DFT |
| Grüneisen parameter, αBV/Cv | 0.71 | ±0.15 | supercell, mesh and strain; the two theories; the potential against DFT |
| Cp (J/(K mol of atoms)) | 21.39 | ±0.17 | supercell, mesh and strain; the expansion's bar |
| Vibrational entropy (J/(K mol of atoms)) | 27.64 | ±0.25 | supercell, mesh and strain; the potential against DFT |
| Static bulk modulus (GPa) | 21.8 | ±0.5 | supercell, mesh and strain; the potential against DFT |
| Bulk modulus, quasi-harmonic over volume (GPa) | 17.9 | ±0.4 | the fit's range; the potential against DFT |
| Cp (J/(g K)) | 0.522 | ±0.004 | supercell, mesh and strain; the expansion's bar |
| Debye temperature of the hot limit, from the mean square frequency (K) | 604 | not calculated | nothing |

The linear expansion of S4 at 300 K, to first order and in 10⁻⁶/K, is:

| Run | Along a | Along b | Along c | Least principal value | Middle | Greatest |
| --- | --- | --- | --- | --- | --- | --- |
| Main | 43.0 | 16.4 | 21.6 | 3.4 | 28.7 | 43.4 |
| Repeated with other settings | 43.8 | 16.0 | 21.7 | 3.2 | 28.6 | 44.2 |

As a test, six supercells were drawn from the harmonic phonons' own distribution of displacements, with zero-point motion. This is the rms force that the harmonic constants miss in them, as a share of the whole, at the first of 100, 300 and 600 K where it passes 40%. The test's supercell is smaller than the phonons', and has harmonic constants of its own. A large share need not shift an element's mean frequency much.

| T (K) | All atoms of S4 | F | Ga | Sb |
| --- | --- | --- | --- | --- |
| 600 | 46% | 46% | 36% | 50% |

No bar covers anharmonicity beyond the quasi-harmonic level or the functional's error. The test against DFT enters only as overall ratios of the forces in a fixed cell, and strains nothing, so the potential's error can be far over these bars, most of all in the bulk modulus. With the force constants interpolated between the supercell's own wave vectors, S4 has imaginary modes down to 0.68i THz, which are left out of any sum that meets them. At q = (−1/9, 5/27, 2/27) in the conventional cell's reciprocal axes, interpolation gives 0.68i THz, and a supercell that holds that wave vector gives 0.47 THz. So that mode is an artefact of the interpolation. False softness tends to overstate the atoms' thermal motion, and makes other values that hang on the lowest modes less sure. In S4 46% of the rms force at 600 K isn't harmonic, so its values at that temperature and above are rough. No separate long-range electric term is added to the phonons, so the splitting of longitudinal from transverse optical modes is missing at Γ and rough near it. Values above room temperature assume that the phase survives.

## Thermal conductivity of the lattice of polymorph S4

The phonons here are calculated in the learned interatomic potential that was used for the structure search.

Phonons carry heat in two ways. Each mode travels as a particle until it is scattered, which gives κ = Σ c·v·v·τ/V from its heat capacity c, group velocity v and lifetime τ. Where branches lie closer together than their widths, heat also passes between them like a wave. That second part, the coherence, comes from the terms of the Green–Kubo formula that join two different branches at one wave vector, each weighted by a Lorentzian of their difference in frequency with the sum of their widths. It is negligible in simple crystals, but its share grows with temperature, and it can dominate in large or soft cells. Both need the modes' widths, and so the cubic part of the energy.

### Polymorph S4

The structure (28 atoms in the primitive cell) is at rest in the potential, and its harmonic constants come from a supercell of 2352 atoms.

#### How anharmonic it is

Six supercells were drawn at each temperature from the harmonic phonons' own distribution of displacements, with zero-point motion and without modes under 0.3 THz. The measure is the rms of the force that the harmonic constants miss, over the rms of the whole force. The test's supercell is smaller than the phonons', and has harmonic constants of its own. Perturbation theory is taken here to be rough where that passes 0.4.

| T (K) | All atoms | F | Ga | Sb |
| --- | --- | --- | --- | --- |
| 100 | 0.211 | 0.204 | 0.234 | 0.216 |
| 300 | 0.334 | 0.324 | 0.308 | 0.359 |
| 600 | 0.455 | 0.455 | 0.358 | 0.495 |

#### Third-order force constants

Each atom of the primitive cell was moved by ±0.03 Å along each axis, together with each atom within 5.09 Å of it, in a supercell of 112 atoms. That took 39,960 supercells. From the force F on a third atom, Φ = −[F(+,+) − F(+,−) − F(−,+) + F(−,−)]/(4h²), where h is the step. The constants were kept for the 22,084 ordered sets of three atoms, the first in the primitive cell, that all lie within that range of one another. They should not depend on the order of the three, and averaging over the orders changed them by 0.44%. They should also sum to zero over any one atom, since moving the whole crystal costs nothing. The cut-off breaks that rule slightly, and restoring it changed them by 0.95%.

#### Widths

A mode decays into two others, or merges with one, at a rate given by the golden rule, and its width is that rate over 2π. The sum runs over a mesh of 200 wave vectors, of which 102 are distinct, with tetrahedra for the conservation of energy. Natural isotopes add a width that doesn't depend on temperature. Widths here are full widths in THz, and a lifetime is τ = 1/(2π × width). These are the optical modes at Γ. The rule fails for a mode that is wider than its frequency, and overstates the isotopes' width in a flat branch. No separate long-range electric term is added to the phonons, so the splitting of longitudinal from transverse optical modes is missing at Γ and rough near it.

| Mode | THz | Width at 100 K | 300 K | 600 K | From isotopes | Lifetime at 300 K (ps) |
| --- | --- | --- | --- | --- | --- | --- |
| 4 | 1.13 | 0.0363 | 0.1192 | 0.2409 | 0.0000 | 1.33 |
| 5 | 1.18 | 0.0320 | 0.1078 | 0.2186 | 0.0000 | 1.48 |
| 6 | 1.47 | 0.0393 | 0.1310 | 0.2652 | 0.0000 | 1.22 |
| 7 | 1.59 | 0.0300 | 0.1032 | 0.2100 | 0.0000 | 1.54 |
| 8 | 1.63 | 0.0629 | 0.2050 | 0.4145 | 0.0001 | 0.776 |
| 9 | 1.84 | 0.0368 | 0.1216 | 0.2467 | 0.0001 | 1.31 |
| 10 | 2.03 | 0.0535 | 0.1741 | 0.3522 | 0.0001 | 0.914 |
| 11 | 2.19 | 0.0596 | 0.1934 | 0.3913 | 0.0002 | 0.822 |
| 12 | 2.25 | 0.0677 | 0.2231 | 0.4522 | 0.0001 | 0.713 |
| 13 | 2.36 | 0.0544 | 0.1858 | 0.3784 | 0.0001 | 0.856 |
| 14 | 2.56 | 0.0539 | 0.1833 | 0.3731 | 0.0001 | 0.868 |
| 15 | 2.57 | 0.0459 | 0.1578 | 0.3213 | 0.0001 | 1.01 |
| 16 | 2.72 | 0.0707 | 0.2315 | 0.4693 | 0.0001 | 0.687 |
| 17 | 2.89 | 0.0703 | 0.2337 | 0.4747 | 0.0002 | 0.680 |
| 18 | 2.95 | 0.0772 | 0.2467 | 0.4984 | 0.0001 | 0.645 |
| 19 | 3.13 | 0.0806 | 0.2732 | 0.5564 | 0.0001 | 0.582 |
| 20 | 3.20 | 0.0688 | 0.2277 | 0.4628 | 0.0001 | 0.699 |
| 21 | 3.36 | 0.1118 | 0.3612 | 0.7317 | 0.0001 | 0.441 |
| 22 | 3.44 | 0.0807 | 0.2664 | 0.5406 | 0.0000 | 0.597 |
| 23 | 3.68 | 0.0772 | 0.2585 | 0.5266 | 0.0001 | 0.616 |
| 24 | 3.78 | 0.0760 | 0.2732 | 0.5641 | 0.0001 | 0.582 |
| 25 | 3.88 | 0.1107 | 0.3566 | 0.7227 | 0.0000 | 0.446 |
| 26 | 4.15 | 0.0871 | 0.2880 | 0.5867 | 0.0001 | 0.553 |
| 27 | 4.27 | 0.1297 | 0.4025 | 0.8124 | 0.0002 | 0.395 |
| 28 | 4.37 | 0.0891 | 0.2969 | 0.6066 | 0.0001 | 0.536 |
| 29 | 4.65 | 0.0745 | 0.2636 | 0.5432 | 0.0000 | 0.604 |
| 30 | 4.79 | 0.1320 | 0.4204 | 0.8517 | 0.0001 | 0.379 |
| 31 | 4.94 | 0.1130 | 0.3669 | 0.7467 | 0.0001 | 0.434 |
| 32 | 5.06 | 0.1083 | 0.3593 | 0.7362 | 0.0001 | 0.443 |
| 33 | 5.29 | 0.0948 | 0.3044 | 0.6193 | 0.0001 | 0.523 |
| 34 | 5.43 | 0.1028 | 0.3532 | 0.7277 | 0.0002 | 0.450 |
| 35 | 5.54 | 0.0983 | 0.3104 | 0.6303 | 0.0002 | 0.512 |
| 36 | 5.75 | 0.0967 | 0.3315 | 0.6808 | 0.0001 | 0.480 |
| 37 | 5.95 | 0.0969 | 0.3185 | 0.6502 | 0.0000 | 0.500 |
| 38 | 6.11 | 0.0744 | 0.2612 | 0.5412 | 0.0004 | 0.608 |
| 39 | 6.35 | 0.0730 | 0.2443 | 0.5014 | 0.0004 | 0.650 |
| 40 | 6.36 | 0.0683 | 0.2622 | 0.5505 | 0.0002 | 0.607 |
| 41 | 6.57 | 0.0779 | 0.2493 | 0.5086 | 0.0003 | 0.638 |
| 42 | 6.60 | 0.1160 | 0.3707 | 0.7548 | 0.0001 | 0.429 |
| 43 | 6.80 | 0.0687 | 0.2194 | 0.4486 | 0.0001 | 0.725 |
| 44 | 7.00 | 0.0928 | 0.2849 | 0.5769 | 0.0002 | 0.558 |
| 45 | 7.18 | 0.0683 | 0.2106 | 0.4273 | 0.0002 | 0.755 |
| 46 | 7.26 | 0.0846 | 0.2708 | 0.5539 | 0.0001 | 0.587 |
| 47 | 7.36 | 0.0756 | 0.2378 | 0.4838 | 0.0002 | 0.669 |
| 48 | 7.54 | 0.0957 | 0.3063 | 0.6266 | 0.0004 | 0.519 |
| 49 | 7.59 | 0.0702 | 0.2081 | 0.4200 | 0.0002 | 0.764 |
| 50 | 7.81 | 0.1003 | 0.3382 | 0.6991 | 0.0009 | 0.469 |
| 51 | 7.94 | 0.0846 | 0.2624 | 0.5346 | 0.0002 | 0.606 |
| 52 | 8.24 | 0.0843 | 0.2627 | 0.5362 | 0.0012 | 0.603 |
| 53 | 8.38 | 0.1217 | 0.3576 | 0.7219 | 0.0002 | 0.445 |
| 54 | 8.42 | 0.1307 | 0.3877 | 0.7846 | 0.0011 | 0.409 |
| 55 | 8.72 | 0.1496 | 0.4579 | 0.9316 | 0.0016 | 0.346 |
| 56 | 8.83 | 0.1082 | 0.3085 | 0.6204 | 0.0002 | 0.516 |
| 57 | 8.98 | 0.1359 | 0.4135 | 0.8408 | 0.0002 | 0.385 |
| 58 | 9.47 | 0.1692 | 0.4805 | 0.9665 | 0.0011 | 0.330 |
| 59 | 10.06 | 0.2150 | 0.5992 | 1.2012 | 0.0007 | 0.265 |
| 60 | 10.41 | 0.1422 | 0.3862 | 0.7743 | 0.0011 | 0.411 |
| 61 | 10.93 | 0.1882 | 0.4993 | 0.9939 | 0.0010 | 0.318 |
| 62 | 11.19 | 0.2407 | 0.6947 | 1.4094 | 0.0001 | 0.229 |
| 63 | 11.65 | 0.2681 | 0.7033 | 1.4022 | 0.0000 | 0.226 |
| 64 | 11.95 | 0.3267 | 0.8244 | 1.6346 | 0.0000 | 0.193 |
| 65 | 12.19 | 0.2878 | 0.7143 | 1.4093 | 0.0008 | 0.223 |
| 66 | 12.65 | 0.2445 | 0.6084 | 1.2021 | 0.0001 | 0.262 |
| 67 | 14.06 | 0.2165 | 0.5146 | 1.0072 | 0.0005 | 0.309 |
| 68 | 14.47 | 0.2589 | 0.5864 | 1.1372 | 0.0026 | 0.270 |
| 69 | 15.09 | 0.3001 | 0.6441 | 1.2329 | 0.0016 | 0.246 |
| 70 | 15.47 | 0.2805 | 0.5878 | 1.1204 | 0.0007 | 0.270 |
| 71 | 15.67 | 0.1238 | 0.2846 | 0.5524 | 0.0003 | 0.559 |
| 72 | 15.85 | 0.2280 | 0.4876 | 0.9320 | 0.0012 | 0.326 |
| 73 | 15.91 | 0.2750 | 0.5825 | 1.1137 | 0.0001 | 0.273 |
| 74 | 16.36 | 0.0495 | 0.1255 | 0.2475 | 0.0001 | 1.27 |
| 75 | 16.45 | 0.0597 | 0.1515 | 0.2990 | 0.0004 | 1.05 |
| 76 | 16.68 | 0.0708 | 0.1666 | 0.3242 | 0.0003 | 0.953 |
| 77 | 16.93 | 0.0971 | 0.2420 | 0.4749 | 0.0003 | 0.657 |
| 78 | 17.51 | 0.1179 | 0.2659 | 0.5112 | 0.0000 | 0.599 |
| 79 | 17.74 | 0.1831 | 0.3657 | 0.6867 | 0.0000 | 0.435 |
| 80 | 18.31 | 0.0994 | 0.2110 | 0.3997 | 0.0005 | 0.753 |
| 81 | 18.58 | 0.1610 | 0.3007 | 0.5551 | 0.0002 | 0.529 |
| 82 | 18.69 | 0.1022 | 0.2026 | 0.3783 | 0.0008 | 0.783 |
| 83 | 18.98 | 0.0772 | 0.1527 | 0.2847 | 0.0004 | 1.04 |
| 84 | 19.37 | 0.3564 | 0.6213 | 1.1281 | 0.0000 | 0.256 |

Over the whole mesh at 300 K, with the branches numbered by frequency and the means weighted by heat capacity:

| Branch | Mean THz | Heat capacity (kJ/(m³ K)) | Mean speed (km/s) | Mean width (THz) | Particle conductivity (mW/(m K)) |
| --- | --- | --- | --- | --- | --- |
| 1 | 0.80 | 31.7 | 1.191 | 0.1067 | 76.6 |
| 2 | 1.00 | 32.6 | 1.012 | 0.0935 | 70.3 |
| 3 | 1.20 | 32.6 | 0.964 | 0.1036 | 38.9 |
| 4 | 1.37 | 32.7 | 0.846 | 0.1154 | 15.5 |
| 5 | 1.52 | 32.7 | 0.741 | 0.1274 | 10.6 |
| 6 | 1.65 | 32.7 | 0.671 | 0.1295 | 8.8 |
| 7 | 1.77 | 32.6 | 0.602 | 0.1406 | 5.8 |
| 8 | 1.89 | 32.6 | 0.560 | 0.1409 | 5.4 |
| 9 | 2.02 | 32.6 | 0.490 | 0.1477 | 3.6 |
| 10 | 2.15 | 32.5 | 0.484 | 0.1483 | 4.4 |
| 11 | 2.25 | 32.5 | 0.406 | 0.1651 | 2.2 |
| 12 | 2.37 | 32.5 | 0.502 | 0.1840 | 3.2 |
| 13 | 2.47 | 32.4 | 0.451 | 0.2061 | 2.3 |
| 14 | 2.57 | 32.4 | 0.452 | 0.1946 | 2.3 |
| 15 | 2.68 | 32.4 | 0.404 | 0.1927 | 1.9 |
| 16 | 2.78 | 32.3 | 0.357 | 0.2101 | 1.3 |
| 17 | 2.88 | 32.3 | 0.416 | 0.2166 | 1.7 |
| 18 | 2.99 | 32.3 | 0.355 | 0.2270 | 1.2 |
| 19 | 3.09 | 32.2 | 0.434 | 0.2446 | 1.6 |
| 20 | 3.21 | 32.2 | 0.486 | 0.2349 | 2.2 |
| 21 | 3.34 | 32.1 | 0.464 | 0.2595 | 1.7 |
| 22 | 3.48 | 32.0 | 0.448 | 0.2674 | 1.6 |
| 23 | 3.61 | 32.0 | 0.471 | 0.2714 | 1.8 |
| 24 | 3.76 | 31.9 | 0.500 | 0.2755 | 1.9 |
| 25 | 3.92 | 31.8 | 0.518 | 0.3112 | 2.0 |
| 26 | 4.07 | 31.7 | 0.568 | 0.3114 | 2.2 |
| 27 | 4.22 | 31.6 | 0.456 | 0.3171 | 1.4 |
| 28 | 4.38 | 31.6 | 0.560 | 0.3078 | 2.1 |
| 29 | 4.59 | 31.4 | 0.616 | 0.3288 | 2.3 |
| 30 | 4.76 | 31.3 | 0.491 | 0.3693 | 1.4 |
| 31 | 4.94 | 31.2 | 0.593 | 0.3602 | 2.1 |
| 32 | 5.11 | 31.1 | 0.542 | 0.3433 | 1.9 |
| 33 | 5.34 | 30.9 | 0.480 | 0.2962 | 1.6 |
| 34 | 5.47 | 30.8 | 0.472 | 0.3078 | 1.6 |
| 35 | 5.60 | 30.8 | 0.490 | 0.3034 | 1.7 |
| 36 | 5.77 | 30.6 | 0.555 | 0.2899 | 2.1 |
| 37 | 5.95 | 30.5 | 0.488 | 0.3061 | 1.5 |
| 38 | 6.07 | 30.4 | 0.510 | 0.2989 | 1.8 |
| 39 | 6.20 | 30.3 | 0.451 | 0.3021 | 1.4 |
| 40 | 6.33 | 30.2 | 0.495 | 0.2980 | 1.7 |
| 41 | 6.49 | 30.1 | 0.409 | 0.2820 | 1.1 |
| 42 | 6.65 | 29.9 | 0.436 | 0.2706 | 1.4 |
| 43 | 6.84 | 29.8 | 0.411 | 0.2432 | 1.5 |
| 44 | 7.01 | 29.6 | 0.454 | 0.2713 | 1.4 |
| 45 | 7.17 | 29.5 | 0.322 | 0.2750 | 0.8 |
| 46 | 7.29 | 29.4 | 0.353 | 0.2500 | 1.0 |
| 47 | 7.42 | 29.3 | 0.298 | 0.2476 | 0.8 |
| 48 | 7.55 | 29.1 | 0.317 | 0.2533 | 0.8 |
| 49 | 7.66 | 29.0 | 0.366 | 0.2606 | 1.1 |
| 50 | 7.80 | 28.9 | 0.369 | 0.2930 | 0.8 |
| 51 | 8.04 | 28.7 | 0.451 | 0.2891 | 1.5 |
| 52 | 8.19 | 28.5 | 0.473 | 0.2926 | 1.3 |
| 53 | 8.37 | 28.4 | 0.378 | 0.3447 | 0.8 |
| 54 | 8.57 | 28.2 | 0.427 | 0.3842 | 0.8 |
| 55 | 8.73 | 28.0 | 0.287 | 0.3844 | 0.4 |
| 56 | 8.88 | 27.9 | 0.310 | 0.3472 | 0.5 |
| 57 | 9.00 | 27.7 | 0.354 | 0.3732 | 0.7 |
| 58 | 9.53 | 27.2 | 0.600 | 0.4576 | 1.3 |
| 59 | 10.06 | 26.6 | 0.602 | 0.5660 | 1.0 |
| 60 | 10.56 | 26.0 | 0.703 | 0.5959 | 1.4 |
| 61 | 10.87 | 25.7 | 0.644 | 0.6439 | 1.0 |
| 62 | 11.12 | 25.4 | 0.717 | 0.7080 | 1.4 |
| 63 | 11.69 | 24.8 | 1.075 | 0.7088 | 2.6 |
| 64 | 12.12 | 24.2 | 0.758 | 0.6834 | 1.4 |
| 65 | 12.50 | 23.8 | 0.787 | 0.6852 | 1.4 |
| 66 | 12.94 | 23.3 | 1.153 | 0.7499 | 3.0 |
| 67 | 13.85 | 22.2 | 1.274 | 0.5566 | 3.9 |
| 68 | 14.36 | 21.6 | 0.768 | 0.5827 | 1.4 |
| 69 | 14.98 | 20.8 | 0.734 | 0.6523 | 1.1 |
| 70 | 15.32 | 20.4 | 0.414 | 0.5756 | 0.4 |
| 71 | 15.73 | 19.9 | 0.413 | 0.4104 | 0.6 |
| 72 | 16.02 | 19.5 | 0.693 | 0.4439 | 3.9 |
| 73 | 16.29 | 19.2 | 0.850 | 0.3801 | 5.0 |
| 74 | 16.64 | 18.8 | 0.438 | 0.1618 | 1.5 |
| 75 | 16.87 | 18.5 | 0.639 | 0.1768 | 2.8 |
| 76 | 17.10 | 18.2 | 0.551 | 0.2314 | 1.9 |
| 77 | 17.34 | 18.0 | 0.619 | 0.2913 | 2.7 |
| 78 | 17.61 | 17.6 | 0.403 | 0.3168 | 0.8 |
| 79 | 18.22 | 16.9 | 0.479 | 0.2021 | 1.5 |
| 80 | 18.41 | 16.7 | 0.435 | 0.2175 | 1.0 |
| 81 | 18.68 | 16.4 | 0.419 | 0.2071 | 1.1 |
| 82 | 18.86 | 16.2 | 0.441 | 0.1862 | 1.1 |
| 83 | 19.09 | 15.9 | 0.530 | 0.2113 | 2.1 |
| 84 | 19.50 | 15.5 | 0.551 | 0.5631 | 0.9 |

The heat capacity comes to 2.32 MJ/(m³ K), and the last column to 0.361 W/(m K). The mean mode moves at 0.54 km/s and has a width of 0.31 THz, against a mean spacing between branches of 19.90/84 = 0.24 THz. Weighted by the particle conductivity, the median speed is 1.50 km/s, the median lifetime 1.7 ps and the median mean free path 2.2 nm.

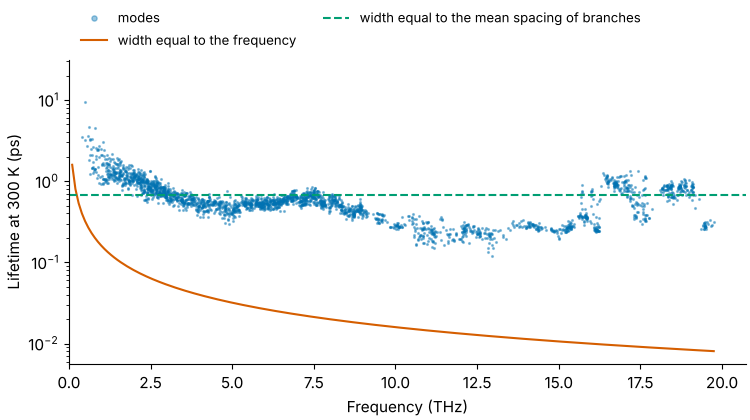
The lifetimes at 300 K of 2,500 modes of S4, picked at random from the mesh's distinct wave vectors. Modes below the dashed line overlap their neighbours, as do some above it where branches crowd. Below the solid line a mode would hardly oscillate, and none of those drawn lies there.

#### The conductivity

Conductivities are in W/(m K). x, y and z are the Cartesian axes in which the conventional cell's unit vectors are a = (1.000, 0.000, 0.000), b = (−0.117, 0.993, 0.000), c = (−0.207, −0.157, 0.966).

| T (K) | xx | yy | zz | yz | xz | xy | Mean as particles | Mean between branches | Mean in total | Width ÷ frequency, capped at 100%, mean by heat capacity |
| --- | --- | --- | --- | --- | --- | --- | --- | --- | --- | --- |
| 50 | 2.060 | 1.568 | 2.644 | 0.250 | 0.062 | 0.295 | 2.020 | 0.071 | 2.091 | 1.0% |
| 100 | 1.117 | 0.951 | 1.483 | 0.210 | 0.042 | 0.106 | 0.956 | 0.228 | 1.184 | 2.1% |
| 150 | 0.918 | 0.856 | 1.250 | 0.213 | 0.035 | 0.056 | 0.656 | 0.352 | 1.008 | 3.0% |
| 200 | 0.849 | 0.841 | 1.167 | 0.216 | 0.029 | 0.030 | 0.511 | 0.441 | 0.952 | 3.9% |
| 300 | 0.795 | 0.841 | 1.104 | 0.216 | 0.022 | 0.005 | 0.361 | 0.553 | 0.914 | 5.7% |
| 400 | 0.772 | 0.840 | 1.074 | 0.214 | 0.017 | −0.006 | 0.279 | 0.616 | 0.896 | 7.4% |
| 500 | 0.759 | 0.837 | 1.054 | 0.210 | 0.013 | −0.013 | 0.227 | 0.656 | 0.883 | 9.2% |
| 600 | 0.751 | 0.834 | 1.039 | 0.206 | 0.011 | −0.017 | 0.191 | 0.683 | 0.875 | 11.0% |
| 750 | 0.744 | 0.830 | 1.020 | 0.200 | 0.008 | −0.021 | 0.155 | 0.710 | 0.865 | 13.6% |
| 900 | 0.741 | 0.827 | 1.004 | 0.193 | 0.007 | −0.023 | 0.129 | 0.728 | 0.857 | 16.3% |

At 300 K the principal values are 0.719, 0.795 and 1.23, and the terms between branches give 61% of the mean. From 300 to 600 K the mean goes as T to the power −0.06, where particles with a classical heat capacity would give −1. The value at 50 K hangs on few modes, and is the least sure.

With the heat capacity C, the mean conductivity gives the diffusivity κ/C, which sets how fast a change of temperature spreads, and the effusivity √(κC), which sets how much heat a surface takes up.

| T (K) | κ (W/(m K)) | C (MJ/(m³ K)) | Diffusivity (mm²/s) | Effusivity (W √s/(m² K)) |
| --- | --- | --- | --- | --- |
| 100 | 1.18 | 1.28 | 0.927 | 1230 |
| 300 | 0.914 | 2.32 | 0.393 | 1460 |
| 600 | 0.875 | 2.63 | 0.333 | 1520 |

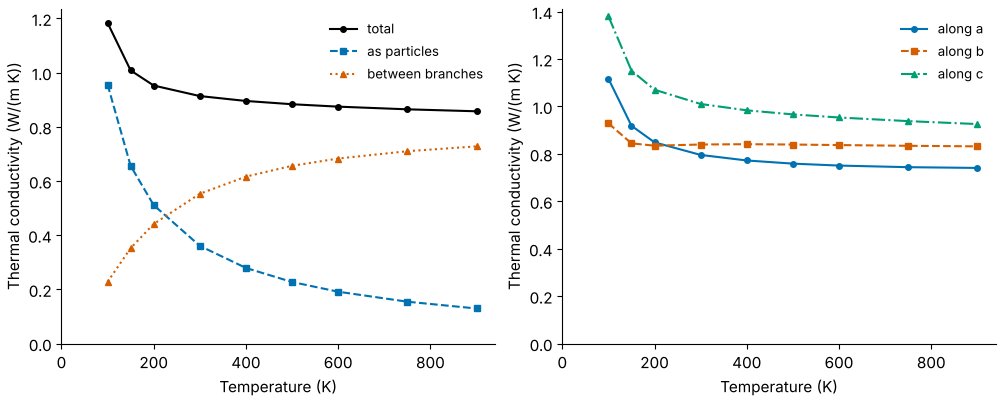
The lattice's thermal conductivity of S4, from the first run (on a mesh, with Lorentzian lines), as the mean over directions with its two parts (left), and in total along the conventional cell's axes (right).

#### Which phonons carry it

| Frequency (THz) | Particle conductivity at 300 K (mW/(m K)) |
| --- | --- |
| 0.00 to 0.99 | 162.0 |
| 0.99 to 1.98 | 70.8 |
| 1.98 to 2.97 | 22.5 |
| 2.97 to 3.96 | 13.2 |
| 3.96 to 4.96 | 11.1 |
| 4.96 to 5.95 | 10.2 |
| 5.95 to 6.94 | 9.7 |
| 6.94 to 7.93 | 6.8 |
| 7.93 to 8.92 | 5.1 |
| 8.92 to 9.91 | 2.2 |
| 9.91 to 10.90 | 3.1 |
| 10.90 to 11.89 | 3.8 |
| 11.89 to 12.89 | 3.9 |
| 12.89 to 13.88 | 4.8 |
| 13.88 to 14.87 | 3.2 |
| 14.87 to 15.86 | 1.8 |
| 15.86 to 16.85 | 12.1 |
| 16.85 to 17.84 | 6.7 |
| 17.84 to 18.83 | 3.8 |
| 18.83 to 19.82 | 3.8 |

| Mean free path up to (nm) | Share of the particle conductivity |
| --- | --- |
| 0.12 | 0.5% |
| 0.24 | 5.5% |
| 0.48 | 21.6% |
| 0.96 | 34.8% |
| 1.9 | 47.7% |
| 3.9 | 58.2% |
| 7.7 | 65.4% |
| 15 | 78.1% |
| 31 | 88.9% |

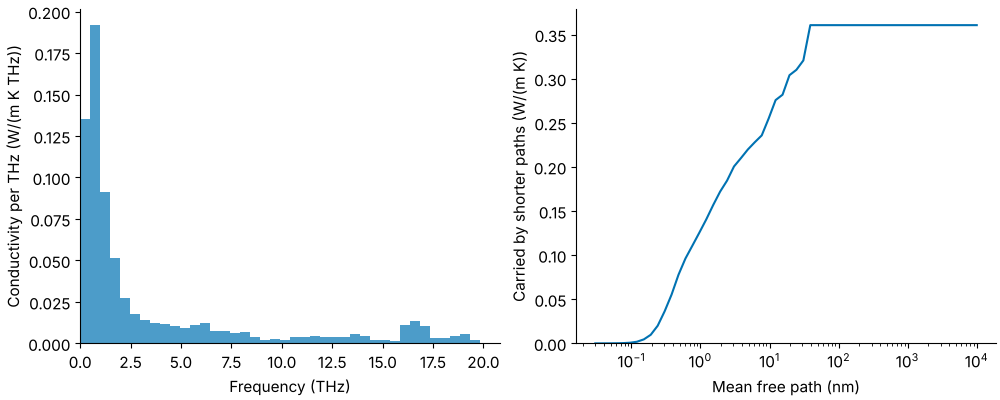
Which phonons of S4 carry the particle part of the conductivity at 300 K, by frequency (left) and accumulated over mean free path (right). Half of it comes from under 1.1 THz, and half from paths shorter than 2.2 nm.

Walls a distance L apart add a rate of about v/L to each mode. This is the mean conductivity with them, taking the terms between branches as unchanged, beside that of an isotopically pure crystal.

| T (K) | Large crystal | L = 10 nm | L = 30 nm | L = 100 nm | L = 1,000 nm | No isotopes |
| --- | --- | --- | --- | --- | --- | --- |
| 100 | 1.18 | 0.655 | 0.822 | 0.989 | 1.15 | 1.18 |
| 300 | 0.914 | 0.805 | 0.853 | 0.888 | 0.911 | 0.914 |
| 600 | 0.875 | 0.836 | 0.856 | 0.868 | 0.874 | 0.875 |

#### Convergence

At 300 K, as means over directions in W/(m K):

| Run | Wave vectors | Range of the constants (Å) | As particles | Between branches | Total |
| --- | --- | --- | --- | --- | --- |
| Main | 200 | 5.09 | 0.361 | 0.553 | 0.914 |
| Coarser mesh | 84 | 5.09 | 0.558 | 0.542 | 1.100 |
| Coarser mesh and shorter range | 84 | 4.17 | 0.546 | 0.542 | 1.088 |

The bar below also uses the test against r²SCAN+rVV10 that was made for the thermal expansion, in which the potential's harmonic forces were 0.98 times DFT's, and its anharmonic ones 0.98 times.

The runs' differences give an error bar on the mean at 300 K. Where the finer mesh gives more, what a mesh misses is taken to go as its spacing. The particle part goes as the harmonic constants to the power 3.5, over the square of the cubic ones, and the coherence roughly as the root of the harmonic ones. Scaling each set to match DFT's forces gives the last two rows.

| Source | Arithmetic | Change (W/(m K)) |
| --- | --- | --- |
| Mesh | 1.100 − 0.914 | 0.186 |
| Range of the constants | 1.088 − 1.100 | −0.012 |
| The potential against DFT, in the particle part | 0.361 × (0.98²/0.98^3.5 − 1) | 0.011 |
| The potential against DFT, in the coherence | 0.553 × (1/√0.98 − 1) | 0.006 |

The root of the sum of their squares is 0.187 W/(m K).

A finite mesh misses the longest sound waves, and relaxation times treat collisions that keep the crystal momentum as if they resisted the flow. Both tend to make the value too low, and leaving out four-phonon scattering and defects makes it too high.

### The polymorph's values

At 300 K the mean is 0.91 ± 0.19 W/(m K). That bar is the mean's alone, and covers the mesh and the range of the third-order constants, and the potential's difference from DFT. It doesn't cover the harmonic supercell's size, four-phonon scattering, the shift of frequencies with temperature or defects, which may matter more.

At 300 K S4 conducts 0.795, 0.839 and 1.01 W/(m K) along its conventional axes a, b and c. Half of its particle part comes from mean free paths under 2.2 nm, and grains of 30 nm would bring the mean down to 0.853 W/(m K).

In S4 a coarser mesh changes the value at 300 K by 20%, so it isn't converged to better than that. With the force constants interpolated between the supercell's own wave vectors, S4 has imaginary modes down to 0.68i THz, which are left out of any sum that meets them. At q = (−1/9, 5/27, 2/27) in the conventional cell's reciprocal axes, interpolation gives 0.68i THz, and a supercell that holds that wave vector gives 0.47 THz. So that mode is an artefact of the interpolation. False softness tends to overstate the atoms' thermal motion, and makes other values that hang on the lowest modes less sure. In S4 46% of the rms force at 600 K isn't harmonic, so its values at that temperature and above are rough. No separate long-range electric term is added to the phonons, so the splitting of longitudinal from transverse optical modes is missing at Γ and rough near it. The values are for a perfect crystal, and assume that the phase survives at each temperature.



Further known sources of error: the Lorentzian lines, which overstate the terms between branches; a numerical error that none of the above covers.

## Inelastic neutron scattering of polymorph S4

The phonons here are calculated in the learned interatomic potential that was used for the structure search.

A neutron that creates a phonon loses that phonon's energy, so the scattering at each momentum transfer Q maps the spectrum. For one mode of angular frequency ω and eigenvector e, the strength is |Σ b·exp(−Q·U·Q/2)·(Q·e)/√m|²·(n + 1)·ħ/(2ω). Σ runs over the primitive cell's N atoms, b is the natural element's coherent scattering length in pymatgen's table, U the atom's mean square displacement, m its mass and n the mode's occupation. The dynamical matrix is taken at Q with the atoms' positions in its phases, so e already holds the phase factor through which the atoms interfere. S(Q, E) is the sum of the strengths in an energy bin, averaged over the directions of Q, and divided by N and by the bin's width. Modes under 0.1 THz are left out.

### Polymorph S4

The phonons are the learned potential's, from a supercell of 2352 atoms. In each of 40 shells of Q, 0.25 1/Å thick, 100 vectors were drawn at random. The table gives S(Q, E) in thousandths of fm² per meV and atom, averaged over ranges of Q in 1/Å. Empty rows are skipped. Below the optical modes the scattering comes from few of the vectors, and is the least sure. Warming fills the low modes, but its thermal factor also weakens every one-phonon line, so the warm spectrum can lie under the cold one at high energies.

| Energy (meV) | 20 K, Q 0 to 2 | 20 K, Q 2 to 4 | 20 K, Q 4 to 6 | 20 K, Q 6 to 8 | 20 K, Q 8 to 10 | 300 K, Q 2 to 10 |
| --- | --- | --- | --- | --- | --- | --- |
| 0.0 to 2.1 | 1.3 | 20.8 | 44.2 | 46.0 | 71.5 | 243.4 |
| 2.1 to 4.3 | 4.1 | 41.4 | 115.0 | 186.8 | 252.2 | 408.8 |
| 4.3 to 6.4 | 5.7 | 55.3 | 134.1 | 239.3 | 297.2 | 349.4 |
| 6.4 to 8.6 | 5.1 | 51.8 | 128.1 | 234.3 | 304.8 | 276.3 |
| 8.6 to 10.7 | 4.6 | 51.1 | 124.3 | 218.3 | 277.7 | 205.6 |
| 10.7 to 12.8 | 4.9 | 51.0 | 126.0 | 219.6 | 283.7 | 172.8 |
| 12.8 to 15.0 | 3.3 | 38.7 | 92.5 | 161.2 | 218.0 | 119.6 |
| 15.0 to 17.1 | 2.4 | 30.3 | 73.3 | 125.4 | 173.1 | 88.6 |
| 17.1 to 19.3 | 2.0 | 23.0 | 56.0 | 101.6 | 126.4 | 64.3 |
| 19.3 to 21.4 | 2.0 | 22.8 | 52.3 | 94.8 | 122.5 | 57.5 |
| 21.4 to 23.5 | 2.2 | 23.1 | 55.9 | 95.8 | 125.7 | 55.2 |
| 23.5 to 25.7 | 2.5 | 22.1 | 55.0 | 92.0 | 132.3 | 52.7 |
| 25.7 to 27.8 | 2.7 | 20.2 | 47.7 | 81.1 | 116.0 | 44.3 |
| 27.8 to 29.9 | 2.8 | 16.9 | 41.5 | 72.1 | 100.7 | 35.4 |
| 29.9 to 32.1 | 3.5 | 18.8 | 47.3 | 83.2 | 119.2 | 37.0 |
| 32.1 to 34.2 | 2.4 | 12.2 | 28.0 | 54.2 | 72.9 | 24.2 |
| 34.2 to 36.4 | 2.6 | 11.8 | 31.2 | 54.7 | 75.2 | 24.3 |
| 36.4 to 38.5 | 1.8 | 7.9 | 20.6 | 35.5 | 52.7 | 16.9 |
| 38.5 to 40.6 | 0.7 | 3.9 | 9.8 | 18.5 | 24.4 | 9.2 |
| 40.6 to 42.8 | 0.7 | 3.5 | 9.4 | 16.0 | 22.6 | 8.2 |
| 42.8 to 44.9 | 0.9 | 5.0 | 13.2 | 23.5 | 32.8 | 11.8 |
| 44.9 to 47.1 | 0.9 | 5.1 | 13.9 | 24.8 | 34.4 | 12.2 |
| 47.1 to 49.2 | 0.4 | 2.6 | 6.6 | 12.2 | 16.7 | 5.8 |
| 49.2 to 51.3 | 0.5 | 4.5 | 12.1 | 22.3 | 29.7 | 10.9 |
| 51.3 to 53.5 | 0.5 | 4.4 | 10.5 | 19.3 | 29.0 | 9.7 |
| 53.5 to 55.6 | 0.1 | 1.4 | 3.4 | 6.9 | 8.5 | 3.1 |
| 55.6 to 57.8 | 0.2 | 2.1 | 5.2 | 8.3 | 12.6 | 4.5 |
| 57.8 to 59.9 | 0.4 | 3.5 | 8.4 | 12.7 | 22.1 | 7.2 |
| 59.9 to 62.0 | 0.2 | 2.0 | 4.6 | 8.0 | 12.8 | 4.1 |
| 62.0 to 64.2 | 0.7 | 3.4 | 10.3 | 16.3 | 26.0 | 8.2 |
| 64.2 to 66.3 | 0.9 | 3.6 | 9.6 | 16.0 | 26.2 | 8.5 |
| 66.3 to 68.5 | 0.9 | 4.0 | 11.4 | 16.5 | 28.5 | 8.0 |
| 68.5 to 70.6 | 0.8 | 4.6 | 12.7 | 19.6 | 31.4 | 7.4 |
| 70.6 to 72.7 | 0.8 | 4.3 | 10.7 | 18.9 | 28.7 | 7.4 |
| 72.7 to 74.9 | 0.3 | 1.6 | 4.2 | 7.1 | 10.6 | 2.8 |
| 74.9 to 77.0 | 1.0 | 4.0 | 10.7 | 17.9 | 27.2 | 6.6 |
| 77.0 to 79.2 | 1.2 | 5.1 | 12.8 | 21.7 | 33.7 | 7.7 |
| 79.2 to 81.3 | 0.7 | 2.2 | 5.4 | 9.6 | 14.6 | 4.4 |
| 81.3 to 83.4 | 0.0 | 0.2 | 0.4 | 0.7 | 1.4 | 0.4 |

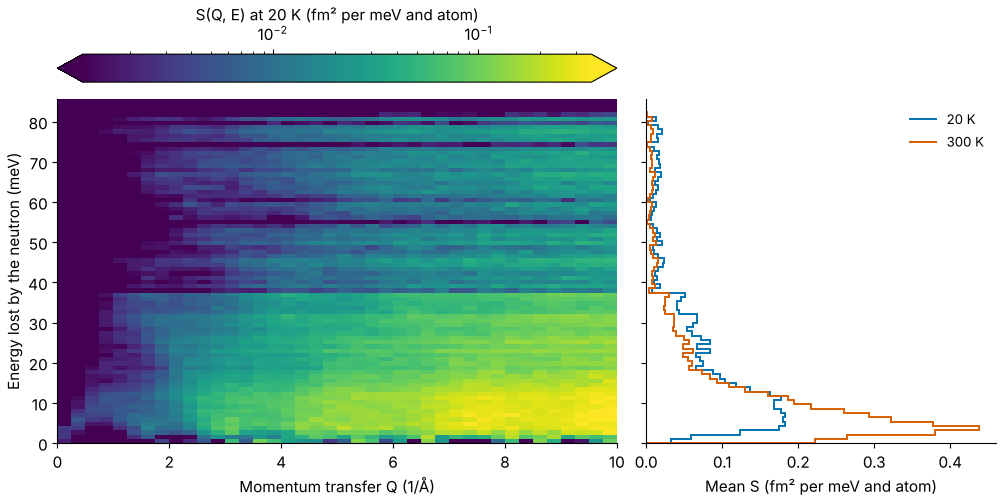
The coherent one-phonon scattering by a powder of S4 at 20 K (left, on a logarithmic scale), and its mean over Q from 2 to 10 1/Å at two temperatures (right). The speckle comes from sampling 100 vectors in each shell of Q.

These are the peaks of the mean spectrum at 20 K. A peak is a bin, 1.07 meV wide, that stands over three combined standard errors above the dip between it and any higher one. The search starts after the first bin that lies wholly above 0.1 THz, and at most the ten highest are listed.

| Energy (meV) | THz | S (fm² per meV and atom) | Standard error of S over ten batches of directions |
| --- | --- | --- | --- |
| 4.8 | 1.16 | 0.1832 | ±0.0049 |
| 11.2 | 2.72 | 0.1776 | ±0.0023 |
| 19.8 | 4.78 | 0.0752 | ±0.0018 |
| 23.0 | 5.56 | 0.0845 | ±0.0011 |
| 25.1 | 6.08 | 0.0837 | ±0.0013 |
| 31.6 | 7.63 | 0.0674 | ±0.0007 |
| 36.9 | 8.92 | 0.0510 | ±0.0011 |
| 45.5 | 10.99 | 0.0240 | ±0.0006 |
| 49.7 | 12.03 | 0.0207 | ±0.0008 |
| 77.5 | 18.75 | 0.0209 | ±0.0003 |

### Limits

As a test, six supercells were drawn from the harmonic phonons' own distribution of displacements, with zero-point motion. This is the rms force that the harmonic constants miss in them, as a share of the whole, at the first of 100, 300 and 600 K where it passes 40%. The test's supercell is smaller than the phonons', and has harmonic constants of its own. A large share need not shift an element's mean frequency much.

| T (K) | All atoms of S4 | F | Ga | Sb |
| --- | --- | --- | --- | --- |
| 600 | 46% | 46% | 36% | 50% |

The bars cover the sampling alone. Incoherent scattering, absorption, scattering by several phonons and the modes' widths are left out, as is which Q and E an instrument can reach. With the force constants interpolated between the supercell's own wave vectors, S4 has imaginary modes down to 0.68i THz, which are left out of any sum that meets them. At q = (−1/9, 5/27, 2/27) in the conventional cell's reciprocal axes, interpolation gives 0.68i THz, and a supercell that holds that wave vector gives 0.47 THz. So that mode is an artefact of the interpolation. False softness tends to overstate the atoms' thermal motion, and makes other values that hang on the lowest modes less sure. In S4 46% of the rms force at 600 K isn't harmonic, so its values at that temperature and above are rough. No separate long-range electric term is added to the phonons, so the splitting of longitudinal from transverse optical modes is missing at Γ and rough near it.

## Powder patterns and thermal motion of polymorph S4

DFT here is VASP in r²SCAN+rVV10.

The phonons here are calculated in the learned interatomic potential that was used for the structure search.

A powder pattern is how a laboratory would recognise the phase. The lines' places follow from the cell by Bragg's law, λ = 2d sin θ, and their strengths from the structure factor F = Σ f·exp(−2π² g·U·g)·exp(2πi g·r), summed over the atoms. Here g is the reciprocal vector of length 1/d, r an atom's place, U its tensor of mean square displacements, and f its scattering strength. For X-rays f starts at the atomic number and falls with sin θ/λ, and for neutrons it's a fixed length, which doesn't grow with the atomic number. Both come from standard tables for neutral, natural atoms. The wavelength is set to λ = 1.5406 Å (copper Kα₁) throughout.

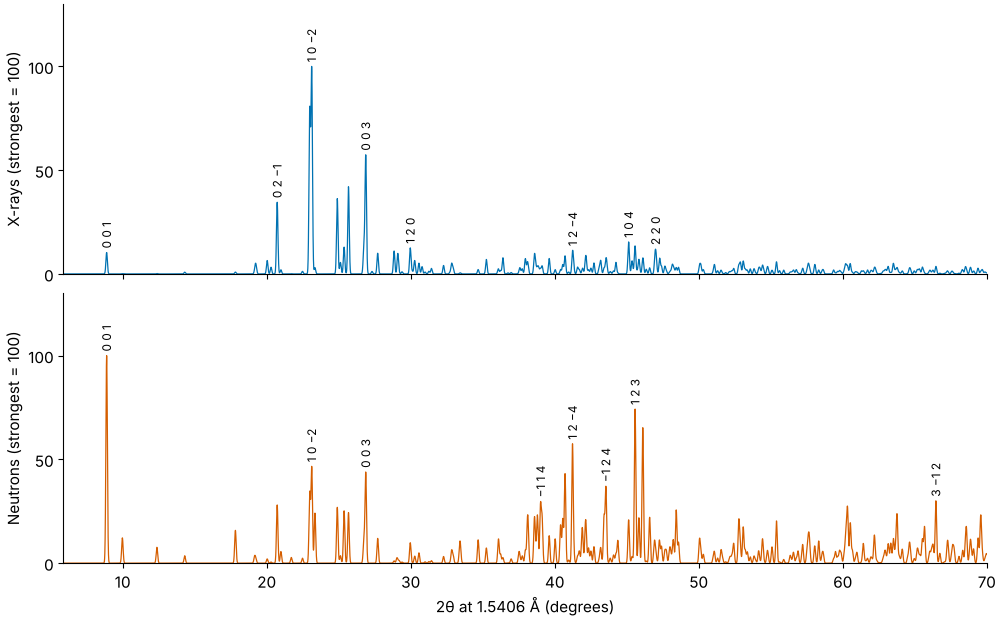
The calculated powder pattern of S4, for X-rays (top) and neutrons (bottom). Lines are given a full width of 0.12°, and some strong peaks are labelled, in the conventional cell of S4, by the reflection that adds the most at their top.

### Polymorph S4

DFT's static cell, in P1, has a = 4.705, b = 8.968 and c = 10.204 Å, with α = 96.3°, β = 102.0° and γ = 96.8°. The thermal strain comes from the learned potential's phonons in twelve strained cells. To first order it is the elastic compliance times Σ E·γ/V, where E is a mode's energy with its zero-point part, γ its Grüneisen tensor and V the volume. At 300 K that gives 1.44%, 0.57% and 0.69% along a, b and c. The cell then has a = 4.773, b = 9.018 and c = 10.274 Å, with α = 96.6°, β = 102.0° and γ = 97.0°, which is 2.6% larger in volume. The fractional coordinates are left as DFT's.

#### Thermal motion

An atom of mass m has U = Σ E·e·e*/(m·ω²), averaged over the mesh's wave vectors and summed over the branches, where E is a mode's energy with its zero-point part and e the atom's part of its eigenvector. These come from the learned potential's harmonic phonons, on a mesh of 14×8×6. A finite mesh misses a little of the longest waves' motion. At 300 K the distinct sites have the following, in Å², with B = 8π²U for the mean.

| Element and Wyckoff letter | x | y | z | Least U | Middle | Greatest | Mean U | B |
| --- | --- | --- | --- | --- | --- | --- | --- | --- |
| F a | 0.0139 | 0.8265 | 0.1644 | 0.0188 | 0.0415 | 0.0628 | 0.0410 | 3.24 |
| F a | 0.0727 | 0.7669 | 0.8591 | 0.0136 | 0.0267 | 0.0498 | 0.0300 | 2.37 |
| F a | 0.4541 | 0.6894 | 0.0698 | 0.0096 | 0.0472 | 0.0696 | 0.0421 | 3.33 |
| F a | 0.1088 | 0.0157 | 0.7016 | 0.0122 | 0.0158 | 0.0216 | 0.0165 | 1.31 |
| F a | 0.9660 | 0.9873 | 0.4121 | 0.0089 | 0.0276 | 0.0304 | 0.0223 | 1.76 |
| F a | 0.4886 | 0.9672 | 0.5521 | 0.0088 | 0.0162 | 0.0219 | 0.0156 | 1.23 |
| F a | 0.5119 | 0.2573 | 0.6805 | 0.0090 | 0.0120 | 0.0172 | 0.0127 | 1.01 |
| F a | 0.3932 | 0.2161 | 0.4330 | 0.0087 | 0.0128 | 0.0175 | 0.0130 | 1.03 |
| F a | 0.9516 | 0.2442 | 0.5547 | 0.0082 | 0.0223 | 0.0269 | 0.0191 | 1.51 |
| F a | 0.7569 | 0.4474 | 0.4038 | 0.0111 | 0.0156 | 0.0246 | 0.0171 | 1.35 |
| F a | 0.6820 | 0.9915 | 0.8304 | 0.0152 | 0.0209 | 0.0373 | 0.0245 | 1.93 |
| F a | 0.5779 | 0.9867 | 0.1882 | 0.0243 | 0.0282 | 0.0622 | 0.0382 | 3.02 |
| F a | 0.8434 | 0.1937 | 0.0378 | 0.0116 | 0.0305 | 0.0520 | 0.0314 | 2.48 |
| F a | 0.9163 | 0.5094 | 0.6963 | 0.0088 | 0.0188 | 0.0235 | 0.0170 | 1.34 |
| F a | 0.4557 | 0.5572 | 0.8376 | 0.0179 | 0.0200 | 0.0397 | 0.0258 | 2.04 |
| F a | 0.0950 | 0.2695 | 0.8473 | 0.0149 | 0.0252 | 0.0424 | 0.0275 | 2.17 |
| F a | 0.3697 | 0.4997 | 0.5504 | 0.0088 | 0.0155 | 0.0236 | 0.0160 | 1.26 |
| F a | 0.7754 | 0.7377 | 0.5554 | 0.0132 | 0.0175 | 0.0285 | 0.0197 | 1.56 |
| F a | 0.2085 | 0.7133 | 0.4096 | 0.0152 | 0.0196 | 0.0277 | 0.0208 | 1.64 |
| F a | 0.9267 | 0.4822 | 0.1712 | 0.0183 | 0.0315 | 0.0584 | 0.0361 | 2.85 |
| F a | 0.4291 | 0.2915 | 0.1574 | 0.0171 | 0.0254 | 0.0435 | 0.0286 | 2.26 |
| Ga a | 0.2258 | 0.1083 | 0.5601 | 0.0077 | 0.0092 | 0.0118 | 0.0096 | 0.76 |
| Ga a | 0.6643 | 0.3743 | 0.5578 | 0.0075 | 0.0089 | 0.0110 | 0.0091 | 0.72 |
| Sb a | 0.0860 | 0.0733 | 0.9117 | 0.0112 | 0.0146 | 0.0166 | 0.0141 | 1.11 |
| Sb a | 0.8423 | 0.2918 | 0.2362 | 0.0112 | 0.0161 | 0.0222 | 0.0165 | 1.30 |
| Sb a | 0.1119 | 0.5670 | 0.9134 | 0.0104 | 0.0135 | 0.0182 | 0.0140 | 1.11 |
| Sb a | 0.3954 | 0.7406 | 0.6005 | 0.0091 | 0.0114 | 0.0170 | 0.0125 | 0.99 |
| Sb a | 0.7026 | 0.8072 | 0.2602 | 0.0116 | 0.0136 | 0.0311 | 0.0188 | 1.48 |

| T (K) | Mean U of F | Mean U of Ga | Mean U of Sb |
| --- | --- | --- | --- |
| 0 | 0.0050 | 0.0015 | 0.0017 |
| 100 | 0.0096 | 0.0035 | 0.0053 |
| 200 | 0.0169 | 0.0064 | 0.0102 |
| 300 | 0.0245 | 0.0094 | 0.0152 |
| 400 | 0.0323 | 0.0124 | 0.0202 |
| 600 | 0.0481 | 0.0184 | 0.0302 |
| 900 | 0.0718 | 0.0276 | 0.0453 |

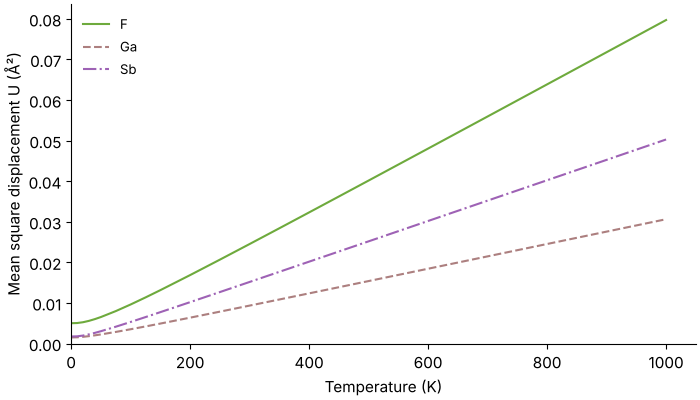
The harmonic mean square displacement along one direction in S4, averaged over directions and over each element's atoms. What remains at 0 K is zero-point motion.

#### The strongest X-ray line, worked through

For 1 0 1, d = 3.8662 Å, so 2θ = 22.98° and sin θ/λ = 0.1293 per Å. Each element's sum is over its atoms in the calculated cell of 28, and holds their phases and thermal factors.

| Element | f (electrons) | Sum, real part | Imaginary part |
| --- | --- | --- | --- |
| F | 7.89 | 0.553 | −0.802 |
| Ga | 27.57 | 0.393 | 0.010 |
| Sb | 45.38 | 4.739 | 0.354 |

Adding f times each sum gives |F| = 230.5 electrons. The line's strength is |F|² times the number of equivalent reflections, 2, times the Lorentz and polarisation factor (1 + cos²2θ)/(sin²θ·cos θ) = 47.5. Neutrons have the same form without the factor 1 + cos²2θ.

#### Lines

From 2θ = 3.1° to 70°, 314 distinct reflections reach 1% of the strongest for X-rays or for neutrons. These are the 150 strongest. Reflections that overlap are listed apart.

| h k l | d (Å) | 2θ (°) | Equivalents | X-ray F (electrons) | X-ray strength (strongest = 100) | Neutron F (fm) | Neutron strength (strongest = 100) |
| --- | --- | --- | --- | --- | --- | --- | --- |
| 0 0 1 | 9.9433 | 8.89 | 2 | 33.8 | 15.0 | 23.5 | 100.0 |
| 0 1 0 | 8.8570 | 9.98 | 2 | 4.4 | 0.2 | 9.2 | 12.2 |
| 0 1 −1 | 7.1457 | 12.38 | 2 | 6.7 | 0.3 | 9.0 | 7.6 |
| 0 0 2 | 4.9717 | 17.83 | 2 | 20.3 | 1.3 | 18.6 | 15.8 |
| 1 0 0 | 4.6150 | 19.22 | 2 | 44.2 | 5.3 | 6.9 | 1.9 |
| 0 2 0 | 4.4285 | 20.03 | 2 | 61.3 | 9.4 | 7.5 | 2.0 |
| 1 −1 0 | 4.3710 | 20.30 | 2 | 43.9 | 4.7 | 3.9 | 0.5 |
| 0 2 −1 | 4.2816 | 20.73 | 2 | 146.7 | 50.2 | 28.7 | 28.0 |
| −1 1 1 | 4.2296 | 20.99 | 2 | 35.8 | 2.9 | 13.0 | 5.6 |
| 1 0 1 | 3.8662 | 22.98 | 2 | 230.5 | 100.0 | 32.5 | 29.3 |
| 1 1 0 | 3.8616 | 23.01 | 2 | 88.9 | 14.8 | 13.1 | 4.7 |
| 0 2 1 | 3.8444 | 23.12 | 2 | 166.8 | 51.8 | 18.2 | 9.1 |
| 1 0 −2 | 3.8421 | 23.13 | 2 | 221.7 | 91.3 | 36.6 | 36.8 |
| 1 −1 1 | 3.8066 | 23.35 | 2 | 49.2 | 4.4 | 29.9 | 24.1 |
| 0 2 −2 | 3.5729 | 24.90 | 2 | 182.1 | 52.8 | 33.6 | 26.9 |
| −1 1 2 | 3.5425 | 25.12 | 2 | 71.9 | 8.1 | 12.4 | 3.6 |
| 1 1 −2 | 3.5073 | 25.37 | 2 | 110.8 | 18.8 | 33.1 | 25.2 |
| 1 −2 0 | 3.4664 | 25.68 | 2 | 202.4 | 61.1 | 32.9 | 24.3 |
| −1 2 1 | 3.3322 | 26.73 | 2 | 75.3 | 7.8 | 15.0 | 4.7 |
| 1 1 1 | 3.3281 | 26.77 | 2 | 92.3 | 11.6 | 17.9 | 6.6 |
| 0 0 3 | 3.3144 | 26.88 | 2 | 246.4 | 82.3 | 45.9 | 43.2 |
| 1 −2 1 | 3.2172 | 27.71 | 2 | 106.8 | 14.5 | 24.8 | 11.9 |
| 0 2 2 | 3.0926 | 28.85 | 2 | 117.4 | 16.1 | 7.8 | 1.1 |
| 1 2 −1 | 3.0659 | 29.10 | 2 | 111.7 | 14.3 | 7.2 | 0.9 |
| 1 2 0 | 2.9793 | 29.97 | 2 | 130.1 | 18.2 | 24.2 | 9.8 |
| 0 3 −1 | 2.9487 | 30.29 | 2 | 79.5 | 6.6 | 13.2 | 2.9 |
| −1 2 2 | 2.9220 | 30.57 | 2 | 85.7 | 7.6 | 17.5 | 5.0 |
| 1 1 −3 | 2.9019 | 30.79 | 2 | 71.1 | 5.1 | 2.0 | 0.1 |
| 1 −2 2 | 2.7710 | 32.28 | 2 | 80.5 | 5.9 | 14.8 | 3.2 |
| 0 3 1 | 2.7249 | 32.84 | 2 | 89.4 | 7.1 | 20.6 | 6.0 |
| 1 2 1 | 2.6806 | 33.40 | 2 | 19.1 | 0.3 | 22.5 | 6.9 |
| 1 −3 0 | 2.6764 | 33.45 | 2 | 25.5 | 0.6 | 19.9 | 5.4 |
| 1 −3 1 | 2.5844 | 34.68 | 2 | 58.4 | 2.7 | 25.7 | 8.4 |
| 1 2 −3 | 2.5439 | 35.25 | 2 | 115.9 | 10.2 | 24.3 | 7.3 |
| 0 0 4 | 2.4858 | 36.10 | 2 | 28.6 | 0.6 | 23.9 | 6.8 |
| −1 2 3 | 2.4662 | 36.40 | 2 | 126.8 | 11.3 | 15.1 | 2.6 |
| 1 3 −1 | 2.3959 | 37.51 | 2 | 30.1 | 0.6 | 20.3 | 4.5 |
| 2 0 −1 | 2.3685 | 37.96 | 2 | 128.6 | 10.6 | 23.8 | 6.1 |
| −2 1 1 | 2.3599 | 38.10 | 2 | 104.5 | 7.0 | 38.4 | 15.8 |
| −1 3 2 | 2.3566 | 38.16 | 2 | 25.6 | 0.4 | 24.0 | 6.2 |
| 1 −3 2 | 2.3566 | 38.16 | 2 | 57.9 | 2.1 | 21.1 | 4.8 |
| 1 −2 3 | 2.3307 | 38.60 | 2 | 138.1 | 11.8 | 41.9 | 18.4 |
| 1 3 −2 | 2.3257 | 38.68 | 2 | 87.5 | 4.7 | 19.6 | 4.0 |
| 2 −1 0 | 2.3197 | 38.79 | 2 | 39.5 | 1.0 | 22.8 | 5.4 |
| 1 2 2 | 2.3193 | 38.79 | 2 | 67.2 | 2.8 | 40.2 | 16.8 |
| −1 1 4 | 2.3067 | 39.02 | 2 | 43.2 | 1.1 | 45.2 | 21.0 |
| 2 0 −2 | 2.3006 | 39.12 | 2 | 95.6 | 5.5 | 44.9 | 20.6 |
| −2 1 2 | 2.2732 | 39.61 | 2 | 136.0 | 10.8 | 36.4 | 13.2 |
| 1 1 3 | 2.2506 | 40.03 | 2 | 72.7 | 3.0 | 34.5 | 11.7 |
| 0 4 −1 | 2.2307 | 40.40 | 2 | 74.3 | 3.1 | 43.5 | 18.3 |
| 2 1 −1 | 2.2225 | 40.56 | 2 | 108.2 | 6.5 | 46.9 | 21.0 |
| 0 4 0 | 2.2142 | 40.72 | 2 | 151.6 | 12.6 | 67.2 | 42.9 |
| 1 2 −4 | 2.1877 | 41.23 | 2 | 152.5 | 12.4 | 77.1 | 55.3 |
| 2 −2 0 | 2.1855 | 41.28 | 2 | 93.6 | 4.7 | 15.7 | 2.3 |
| 2 −1 1 | 2.1701 | 41.58 | 2 | 94.1 | 4.6 | 18.8 | 3.2 |
| 1 3 1 | 2.1640 | 41.70 | 2 | 75.7 | 3.0 | 25.1 | 5.7 |
| 2 1 0 | 2.1553 | 41.88 | 2 | 32.9 | 0.6 | 30.9 | 8.6 |
| 1 3 −3 | 2.1527 | 41.93 | 2 | 84.9 | 3.7 | 34.8 | 10.9 |
| 2 0 1 | 2.1438 | 42.12 | 2 | 102.8 | 5.4 | 37.7 | 12.7 |
| 0 4 −2 | 2.1408 | 42.18 | 2 | 139.4 | 9.9 | 37.3 | 12.5 |
| 2 0 −3 | 2.1328 | 42.34 | 2 | 75.7 | 2.9 | 28.7 | 7.3 |
| 1 −4 0 | 2.1249 | 42.51 | 2 | 90.0 | 4.0 | 25.7 | 5.8 |
| −2 2 2 | 2.1148 | 42.72 | 2 | 124.9 | 7.7 | 30.1 | 7.9 |
| 1 −4 1 | 2.0928 | 43.19 | 2 | 137.0 | 9.0 | 28.4 | 6.9 |
| −1 3 3 | 2.0823 | 43.42 | 2 | 80.1 | 3.1 | 39.6 | 13.3 |
| 1 −3 3 | 2.0823 | 43.42 | 2 | 44.5 | 0.9 | 31.8 | 8.6 |
| −1 2 4 | 2.0764 | 43.55 | 2 | 135.2 | 8.6 | 64.8 | 35.5 |
| 2 −2 1 | 2.0735 | 43.62 | 2 | 102.2 | 4.9 | 13.1 | 1.5 |
| 0 2 4 | 2.0453 | 44.25 | 2 | 133.3 | 8.1 | 23.0 | 4.4 |
| 1 −1 4 | 2.0396 | 44.38 | 2 | 35.5 | 0.6 | 36.5 | 10.9 |
| 1 0 4 | 2.0076 | 45.13 | 2 | 201.9 | 17.8 | 44.6 | 15.8 |
| 2 1 1 | 2.0067 | 45.15 | 2 | 105.8 | 4.9 | 26.0 | 5.4 |
| 1 0 −5 | 1.9974 | 45.37 | 2 | 145.7 | 9.2 | 20.0 | 3.2 |
| 1 2 3 | 1.9887 | 45.58 | 2 | 211.7 | 19.1 | 95.5 | 71.3 |
| 0 4 −3 | 1.9777 | 45.84 | 2 | 140.1 | 8.3 | 50.5 | 19.7 |
| 1 −2 4 | 1.9681 | 46.08 | 2 | 68.9 | 2.0 | 31.4 | 7.5 |
| 2 −3 0 | 1.9673 | 46.10 | 2 | 56.3 | 1.3 | 62.3 | 29.7 |
| −2 3 1 | 1.9662 | 46.13 | 2 | 140.4 | 8.2 | 63.5 | 30.9 |
| 1 3 2 | 1.9479 | 46.59 | 2 | 102.7 | 4.3 | 54.2 | 22.1 |
| 1 3 −4 | 1.9356 | 46.90 | 2 | 23.5 | 0.2 | 31.1 | 7.2 |
| 1 4 −1 | 1.9334 | 46.96 | 2 | 118.6 | 5.6 | 21.3 | 3.4 |
| 2 0 2 | 1.9331 | 46.97 | 2 | 119.9 | 5.7 | 16.5 | 2.0 |
| 2 2 0 | 1.9308 | 47.03 | 2 | 118.6 | 5.6 | 16.2 | 1.9 |
| −1 4 2 | 1.9299 | 47.05 | 2 | 122.0 | 5.9 | 14.4 | 1.5 |
| 0 4 2 | 1.9222 | 47.25 | 2 | 32.0 | 0.4 | 27.3 | 5.5 |
| 2 0 −4 | 1.9211 | 47.28 | 2 | 110.9 | 4.8 | 25.7 | 4.8 |
| 0 2 −5 | 1.9207 | 47.29 | 2 | 121.4 | 5.8 | 13.5 | 1.3 |
| −1 1 5 | 1.9159 | 47.41 | 2 | 114.9 | 5.2 | 33.0 | 8.0 |
| 1 4 −2 | 1.9072 | 47.64 | 2 | 116.4 | 5.2 | 27.8 | 5.6 |
| 2 −2 2 | 1.9033 | 47.75 | 2 | 72.9 | 2.0 | 28.0 | 5.6 |
| 2 −3 1 | 1.8955 | 47.96 | 2 | 41.2 | 0.6 | 26.1 | 4.9 |
| −2 3 2 | 1.8926 | 48.03 | 2 | 67.9 | 1.7 | 27.8 | 5.5 |
| 1 1 4 | 1.8853 | 48.23 | 2 | 84.8 | 2.7 | 37.4 | 9.9 |
| 1 2 −5 | 1.8779 | 48.43 | 2 | 108.9 | 4.4 | 60.2 | 25.5 |
| 2 1 −4 | 1.8721 | 48.59 | 2 | 111.9 | 4.6 | 37.7 | 10.0 |
| 2 1 2 | 1.8208 | 50.05 | 2 | 121.6 | 5.1 | 37.8 | 9.5 |
| 1 −4 3 | 1.8177 | 50.15 | 2 | 115.8 | 4.6 | 25.5 | 4.3 |
| 0 4 −4 | 1.7864 | 51.09 | 2 | 80.1 | 2.1 | 26.6 | 4.5 |
| 1 −5 0 | 1.7438 | 52.43 | 2 | 110.8 | 3.8 | 37.5 | 8.7 |
| 2 −4 0 | 1.7332 | 52.78 | 2 | 130.0 | 5.2 | 55.3 | 18.7 |
| 1 3 3 | 1.7309 | 52.85 | 2 | 73.4 | 1.6 | 30.8 | 5.8 |
| 0 4 3 | 1.7295 | 52.90 | 2 | 149.1 | 6.8 | 25.6 | 4.0 |
| −2 4 1 | 1.7240 | 53.08 | 2 | 110.5 | 3.7 | 37.7 | 8.6 |
| 0 2 5 | 1.7236 | 53.09 | 2 | 133.1 | 5.3 | 38.4 | 8.9 |
| 1 3 −5 | 1.7193 | 53.23 | 2 | 89.0 | 2.4 | 28.2 | 4.8 |
| 2 3 −3 | 1.6922 | 54.16 | 2 | 85.4 | 2.1 | 28.1 | 4.6 |
| 1 1 −6 | 1.6843 | 54.43 | 2 | 87.2 | 2.2 | 34.4 | 6.9 |
| −2 4 2 | 1.6661 | 55.08 | 2 | 75.5 | 1.6 | 30.9 | 5.4 |
| 0 0 6 | 1.6572 | 55.40 | 2 | 176.3 | 8.5 | 60.0 | 20.3 |
| 1 2 −6 | 1.6255 | 56.57 | 2 | 88.6 | 2.1 | 29.8 | 4.8 |
| −1 5 2 | 1.6171 | 56.89 | 2 | 49.1 | 0.6 | 32.7 | 5.8 |
| 2 −4 2 | 1.6086 | 57.22 | 2 | 115.4 | 3.4 | 28.7 | 4.4 |
| 0 4 −5 | 1.5987 | 57.61 | 2 | 143.5 | 5.2 | 40.0 | 8.5 |
| 0 5 2 | 1.5973 | 57.66 | 2 | 77.6 | 1.5 | 32.7 | 5.7 |
| −2 2 5 | 1.5878 | 58.04 | 2 | 94.8 | 2.2 | 30.1 | 4.7 |
| 1 −5 3 | 1.5807 | 58.33 | 2 | 106.0 | 2.7 | 45.0 | 10.6 |
| 1 4 −5 | 1.5458 | 59.78 | 2 | 93.9 | 2.0 | 29.9 | 4.5 |
| 0 3 −6 | 1.5433 | 59.88 | 2 | 73.3 | 1.2 | 30.2 | 4.6 |
| 1 3 4 | 1.5353 | 60.23 | 2 | 75.6 | 1.3 | 38.8 | 7.5 |
| 2 4 −2 | 1.5329 | 60.33 | 2 | 123.4 | 3.4 | 65.5 | 21.2 |
| −1 2 6 | 1.5291 | 60.50 | 2 | 121.2 | 3.3 | 32.0 | 5.0 |
| 2 4 −1 | 1.5286 | 60.52 | 2 | 117.4 | 3.1 | 46.7 | 10.8 |
| 2 0 4 | 1.5280 | 60.55 | 2 | 76.1 | 1.3 | 30.6 | 4.6 |
| 1 3 −6 | 1.5252 | 60.67 | 2 | 64.4 | 0.9 | 33.7 | 5.6 |
| 2 0 −6 | 1.5181 | 60.98 | 2 | 64.8 | 0.9 | 31.1 | 4.7 |
| −1 5 3 | 1.5083 | 61.42 | 2 | 88.9 | 1.7 | 37.0 | 6.6 |
| 3 −1 1 | 1.4914 | 62.19 | 2 | 50.1 | 0.5 | 42.5 | 8.5 |
| 1 −5 4 | 1.4673 | 63.33 | 2 | 75.4 | 1.2 | 45.6 | 9.6 |
| 1 −2 6 | 1.4633 | 63.53 | 2 | 139.7 | 3.9 | 40.2 | 7.4 |
| 2 1 4 | 1.4604 | 63.67 | 2 | 87.9 | 1.6 | 37.2 | 6.3 |
| −3 1 4 | 1.4584 | 63.77 | 2 | 133.7 | 3.6 | 69.5 | 22.0 |
| 2 2 −6 | 1.4509 | 64.13 | 2 | 102.0 | 2.1 | 38.0 | 6.5 |
| −1 6 1 | 1.4409 | 64.63 | 2 | 94.8 | 1.7 | 32.4 | 4.7 |
| 0 6 1 | 1.4305 | 65.16 | 2 | 104.8 | 2.1 | 31.4 | 4.4 |
| 1 2 −7 | 1.4234 | 65.52 | 2 | 124.7 | 2.9 | 40.3 | 7.1 |
| 0 0 7 | 1.4205 | 65.68 | 2 | 34.7 | 0.2 | 60.1 | 15.8 |
| −1 1 7 | 1.4113 | 66.16 | 2 | 54.7 | 0.6 | 34.1 | 5.0 |
| 3 −1 2 | 1.4056 | 66.46 | 2 | 162.1 | 4.8 | 82.0 | 28.9 |
| 1 1 6 | 1.4005 | 66.74 | 2 | 54.8 | 0.5 | 33.3 | 4.7 |
| −1 5 4 | 1.3909 | 67.26 | 2 | 96.7 | 1.7 | 42.3 | 7.6 |
| 3 2 0 | 1.3898 | 67.32 | 2 | 63.2 | 0.7 | 35.8 | 5.4 |
| −1 6 2 | 1.3843 | 67.62 | 2 | 52.8 | 0.5 | 33.1 | 4.6 |
| 1 −6 3 | 1.3824 | 67.73 | 2 | 24.8 | 0.1 | 38.0 | 6.1 |
| 1 6 −2 | 1.3717 | 68.33 | 2 | 94.8 | 1.6 | 34.2 | 4.9 |
| −3 1 5 | 1.3672 | 68.58 | 2 | 53.0 | 0.5 | 54.3 | 12.1 |
| 0 6 2 | 1.3625 | 68.86 | 2 | 103.2 | 1.8 | 39.8 | 6.5 |
| 2 4 −5 | 1.3613 | 68.92 | 2 | 72.5 | 0.9 | 32.7 | 4.4 |
| 3 1 −5 | 1.3529 | 69.41 | 2 | 81.1 | 1.1 | 32.8 | 4.4 |
| 2 5 −2 | 1.3503 | 69.56 | 2 | 66.8 | 0.7 | 60.1 | 14.6 |
| 1 −5 5 | 1.3497 | 69.60 | 2 | 79.4 | 1.0 | 48.7 | 9.6 |

### Limits

As a test, six supercells were drawn from the harmonic phonons' own distribution of displacements, with zero-point motion. This is the rms force that the harmonic constants miss in them, as a share of the whole, at the first of 100, 300 and 600 K where it passes 40%. The test's supercell is smaller than the phonons', and has harmonic constants of its own. A large share need not shift an element's mean frequency much.

| T (K) | All atoms of S4 | F | Ga | Sb |
| --- | --- | --- | --- | --- |
| 600 | 46% | 46% | 36% | 50% |

Texture, absorption, anomalous scattering and diffuse scattering are left out. With the force constants interpolated between the supercell's own wave vectors, S4 has imaginary modes down to 0.68i THz, which are left out of any sum that meets them. At q = (−1/9, 5/27, 2/27) in the conventional cell's reciprocal axes, interpolation gives 0.68i THz, and a supercell that holds that wave vector gives 0.47 THz. So that mode is an artefact of the interpolation. False softness tends to overstate the atoms' thermal motion, and makes other values that hang on the lowest modes less sure. In S4 46% of the rms force at 600 K isn't harmonic, so its values at that temperature and above are rough. No separate long-range electric term is added to the phonons, so the splitting of longitudinal from transverse optical modes is missing at Γ and rough near it.



Further known sources of error: the form of the fit or interpolation.

## Local structure and the atoms' vibrations of polymorph S4

The phonons here are calculated in the learned interatomic potential that was used for the structure search.

Total scattering and X-ray absorption fine structure see distances between atoms, blurred by vibration. Neighbours tend to move together, so the blur is less than their separate motions would give. For two atoms joined by the unit vector d, the mean square relative displacement is σ² = d·U₁·d + d·U₂·d − 2⟨(d·u₁)(d·u₂)⟩, where U is an atom's own mean square displacement and the last term is summed over all the phonons with their phases.

### Polymorph S4

The phonons are the learned potential's, from a supercell of 2352 atoms and a mesh of 14×8×6 wave vectors. Distances are those of its static structure, with no thermal expansion.

#### Near contacts

Each row is a set of contacts that symmetry makes equal, in the first shell of its two elements. Two elements are listed if their shortest distance is within 1.25 times the larger of their nearest-neighbour distances. A shell ends at the widest gap in their distances that begins within 1.35 times the shortest. σ² is in Å². The last column is the share of the two atoms' separate motion at 300 K that their moving together removes.

| Pair | Length (Å) | In the primitive cell | σ² at 20 K | σ² at 100 K | σ² at 200 K | σ² at 300 K | σ² at 450 K | σ² at 600 K | Correlation |
| --- | --- | --- | --- | --- | --- | --- | --- | --- | --- |
| Ga–F | 1.850 | 1 | 0.0023 | 0.0024 | 0.0027 | 0.0031 | 0.0040 | 0.0050 | 82% |
| Ga–F | 1.862 | 1 | 0.0025 | 0.0025 | 0.0029 | 0.0035 | 0.0045 | 0.0057 | 81% |
| Ga–F | 1.866 | 1 | 0.0025 | 0.0026 | 0.0029 | 0.0035 | 0.0046 | 0.0058 | 85% |
| Ga–F | 1.868 | 1 | 0.0024 | 0.0025 | 0.0028 | 0.0033 | 0.0043 | 0.0054 | 81% |
| Ga–F | 1.868 | 1 | 0.0022 | 0.0023 | 0.0027 | 0.0032 | 0.0041 | 0.0052 | 81% |
| Ga–F | 1.872 | 1 | 0.0025 | 0.0025 | 0.0028 | 0.0034 | 0.0044 | 0.0055 | 81% |
| Ga–F | 1.874 | 1 | 0.0025 | 0.0026 | 0.0030 | 0.0036 | 0.0047 | 0.0059 | 86% |
| Ga–F | 1.882 | 1 | 0.0023 | 0.0024 | 0.0028 | 0.0034 | 0.0044 | 0.0056 | 80% |
| Ga–F | 1.895 | 1 | 0.0025 | 0.0026 | 0.0030 | 0.0036 | 0.0047 | 0.0059 | 82% |
| Ga–F | 1.903 | 1 | 0.0026 | 0.0027 | 0.0031 | 0.0037 | 0.0049 | 0.0062 | 85% |
| Ga–F | 1.919 | 1 | 0.0028 | 0.0029 | 0.0033 | 0.0041 | 0.0055 | 0.0070 | 84% |
| Ga–F | 1.926 | 1 | 0.0028 | 0.0029 | 0.0034 | 0.0042 | 0.0056 | 0.0071 | 77% |
| Sb–F | 1.903 | 1 | 0.0017 | 0.0017 | 0.0018 | 0.0020 | 0.0024 | 0.0029 | 95% |
| Sb–F | 1.904 | 1 | 0.0017 | 0.0017 | 0.0018 | 0.0020 | 0.0024 | 0.0029 | 96% |
| Sb–F | 1.906 | 1 | 0.0017 | 0.0017 | 0.0018 | 0.0020 | 0.0024 | 0.0030 | 94% |
| Sb–F | 1.912 | 1 | 0.0018 | 0.0018 | 0.0019 | 0.0021 | 0.0025 | 0.0031 | 93% |
| Sb–F | 1.913 | 1 | 0.0018 | 0.0018 | 0.0019 | 0.0021 | 0.0025 | 0.0031 | 94% |
| Sb–F | 1.914 | 1 | 0.0018 | 0.0018 | 0.0019 | 0.0021 | 0.0025 | 0.0031 | 93% |
| Sb–F | 1.917 | 1 | 0.0018 | 0.0018 | 0.0019 | 0.0021 | 0.0026 | 0.0031 | 96% |
| Sb–F | 1.919 | 1 | 0.0018 | 0.0018 | 0.0019 | 0.0021 | 0.0026 | 0.0032 | 93% |
| Sb–F | 1.920 | 1 | 0.0018 | 0.0018 | 0.0019 | 0.0021 | 0.0026 | 0.0032 | 94% |
| Sb–F | 1.926 | 1 | 0.0019 | 0.0019 | 0.0020 | 0.0022 | 0.0027 | 0.0033 | 93% |
| Sb–F | 2.102 | 1 | 0.0032 | 0.0036 | 0.0047 | 0.0063 | 0.0088 | 0.0114 | 76% |
| Sb–F | 2.103 | 1 | 0.0032 | 0.0036 | 0.0047 | 0.0062 | 0.0087 | 0.0113 | 74% |
| Sb–F | 2.121 | 1 | 0.0032 | 0.0038 | 0.0051 | 0.0068 | 0.0096 | 0.0125 | 68% |
| Sb–F | 2.135 | 1 | 0.0030 | 0.0033 | 0.0042 | 0.0054 | 0.0075 | 0.0097 | 75% |
| Sb–F | 2.148 | 1 | 0.0031 | 0.0034 | 0.0043 | 0.0056 | 0.0078 | 0.0101 | 77% |
| Sb–F | 2.148 | 1 | 0.0036 | 0.0042 | 0.0058 | 0.0078 | 0.0110 | 0.0144 | 75% |
| Sb–F | 2.156 | 1 | 0.0033 | 0.0038 | 0.0052 | 0.0069 | 0.0097 | 0.0127 | 73% |
| Sb–F | 2.166 | 1 | 0.0031 | 0.0038 | 0.0053 | 0.0072 | 0.0102 | 0.0132 | 66% |
| Sb–F | 2.185 | 1 | 0.0033 | 0.0040 | 0.0056 | 0.0076 | 0.0108 | 0.0141 | 66% |
| Sb–F | 2.206 | 1 | 0.0037 | 0.0043 | 0.0060 | 0.0081 | 0.0115 | 0.0151 | 70% |

Where a shell is narrow, a measurement sees its thermal σ² and the static variance of its lengths added together. By kind, and split at any gap of over 0.2 Å, these are:

| Pair | Contacts in the primitive cell | Mean length (Å) | Static variance (Å²) | Thermal σ² at 20 K (Å²) | At 300 K | Range of lengths (Å) | Range of σ² at 300 K |
| --- | --- | --- | --- | --- | --- | --- | --- |
| Ga–F | 12 | 1.882 | 0.0005 | 0.0025 | 0.0035 | 1.850 to 1.926 | 0.0031 to 0.0042 |
| Sb–F | 20 | 2.030 | 0.0142 | 0.0025 | 0.0044 | 1.903 to 2.206 | 0.0020 to 0.0081 |

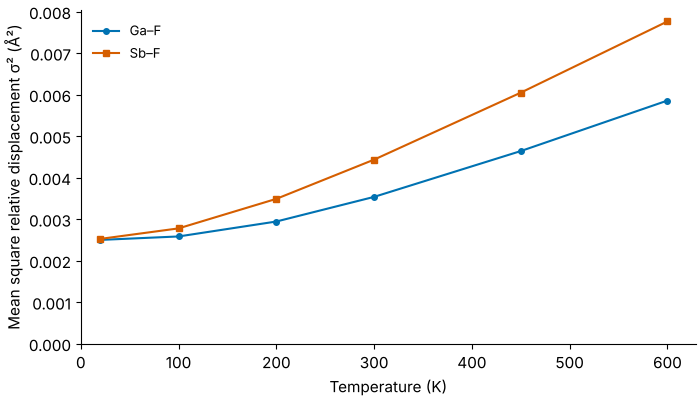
The mean σ² of each kind of near contact in S4. A stiff bond has a small value that rises slowly.

#### Pair distribution

Every pair within 13.5 Å adds a Gaussian of variance σ² at its distance. With ρᵢⱼ(r) the pairs of two elements per Å and per atom, each counted from both of its atoms, ρ the atoms per Å³ and w an element's weight, G(r) = Σ wᵢ·wⱼ·ρᵢⱼ(r)/(⟨w⟩²·r) − 4πr·ρ. Here ρ = 1/15.002. For X-rays w is taken as the atomic number, and for neutrons it is the natural element's scattering length in pymatgen's table. At 300 K, in 1/Å²:

| r (Å) | X-rays | neutrons |
| --- | --- | --- |
| 1.20 | −1.01 | −1.01 |
| 1.30 | −1.09 | −1.09 |
| 1.40 | −1.17 | −1.17 |
| 1.50 | −1.26 | −1.26 |
| 1.60 | −1.34 | −1.34 |
| 1.70 | −1.39 | −1.37 |
| 1.80 | −0.14 | 0.30 |
| 1.90 | 5.15 | 4.76 |
| 2.00 | 0.04 | −0.19 |
| 2.10 | 0.18 | −0.44 |
| 2.20 | −0.16 | −0.70 |
| 2.30 | −1.46 | −1.50 |
| 2.40 | −1.77 | −1.28 |
| 2.50 | −1.47 | 0.02 |
| 2.60 | −0.93 | 1.87 |
| 2.70 | −0.70 | 2.37 |
| 2.80 | −0.85 | 1.51 |
| 2.90 | −0.77 | 0.76 |
| 3.00 | −0.62 | 0.30 |
| 3.10 | −1.05 | −0.39 |
| 3.20 | −1.19 | −0.81 |
| 3.30 | −1.31 | −1.06 |
| 3.40 | −1.27 | −1.11 |
| 3.50 | −0.83 | −0.97 |
| 3.60 | −0.48 | −0.80 |
| 3.70 | −0.34 | −0.41 |
| 3.80 | −0.45 | −0.49 |
| 3.90 | −0.57 | −0.91 |
| 4.00 | 0.13 | −0.71 |
| 4.10 | 1.04 | −0.14 |
| 4.20 | 1.30 | 0.31 |
| 4.30 | 1.17 | 0.51 |
| 4.40 | 1.91 | 0.81 |
| 4.50 | 2.70 | 1.16 |
| 4.60 | 3.18 | 1.51 |
| 4.70 | 3.28 | 1.76 |
| 4.80 | 2.61 | 1.57 |
| 4.90 | 1.46 | 1.04 |
| 5.00 | 0.53 | 0.49 |
| 5.10 | 0.00 | 0.09 |
| 5.20 | −0.35 | −0.19 |
| 5.30 | −0.77 | −0.46 |
| 5.40 | −1.12 | −0.68 |
| 5.50 | −1.06 | −0.69 |
| 5.60 | −0.75 | −0.56 |
| 5.70 | −0.70 | −0.59 |
| 5.80 | −0.82 | −0.53 |
| 5.90 | −0.90 | −0.35 |
| 6.00 | −0.95 | −0.30 |
| 6.10 | −0.97 | −0.33 |
| 6.20 | −1.00 | −0.33 |
| 6.30 | −1.03 | −0.34 |
| 6.40 | −1.05 | −0.44 |
| 6.50 | −0.95 | −0.46 |
| 6.60 | −0.69 | −0.28 |
| 6.70 | −0.35 | −0.07 |
| 6.80 | 0.06 | 0.07 |
| 6.90 | 0.44 | 0.21 |
| 7.00 | 0.57 | 0.36 |
| 7.10 | 0.40 | 0.46 |
| 7.20 | 0.18 | 0.44 |
| 7.30 | −0.18 | 0.18 |
| 7.40 | −0.52 | −0.14 |
| 7.50 | −0.40 | −0.28 |
| 7.60 | −0.09 | −0.33 |
| 7.70 | −0.07 | −0.37 |
| 7.80 | −0.17 | −0.38 |
| 7.90 | 0.00 | −0.24 |
| 8.00 | 0.59 | 0.08 |

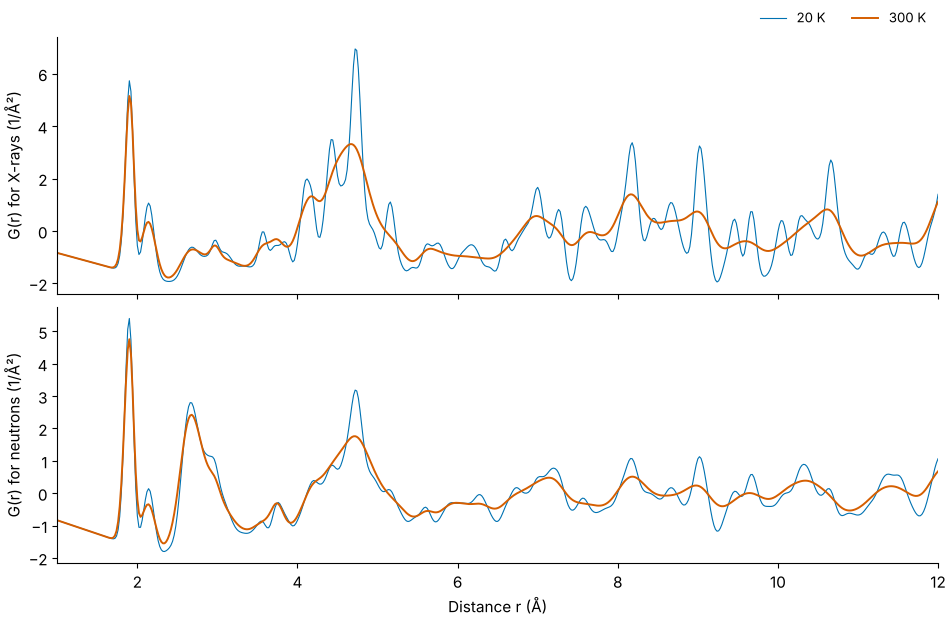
The reduced pair distribution function of S4 at 20 and 300 K, weighted for X-rays and for neutrons. The peaks' widths come from harmonic vibration alone, with no instrument's blur.

#### Kinetic energies and isotopes

An atom's kinetic energy K is half of its share of every mode's energy, and its mean force constant is its mass times its mean square angular frequency. K exceeds the classical 3kT/2 by an amount that, when hot, goes as the force constant over the mass, so among one element's sites the stiffest draws the heavy isotopes most. Modes too soft to count elsewhere are given their classical energy here. For a nominal isotope one unit heavier than the element's mean mass m, whether or not it has one, ln β = (K/kT − 3/2)/(m + 1), to first order in the mass. For the first site below at 300 K that is (47.308/25.852 − 1.5)/(19.00 + 1) = 16.50×10⁻³. Between two phases at equilibrium the difference of their 1000 ln β is the vibrational part of the fractionation, per thousand. In the heaviest elements the nucleus's size matters more.

| Element | Atoms | Nearest neighbour (Å) | K at 20 K (meV) | K at 300 K | K at 600 K | Force constant (N/m) | 1000 ln β at 300 K | At 600 K |
| --- | --- | --- | --- | --- | --- | --- | --- | --- |
| F | 1 | 1.903 | 26.596 | 47.308 | 82.167 | 143 | 16.50 | 4.46 |
| F | 1 | 1.926 | 25.736 | 46.508 | 81.693 | 128 | 14.95 | 4.00 |
| F | 1 | 2.102 | 22.053 | 44.243 | 80.414 | 87 | 10.57 | 2.76 |
| F | 1 | 1.874 | 28.288 | 46.665 | 81.707 | 127 | 15.26 | 4.01 |
| F | 1 | 1.862 | 26.301 | 46.234 | 81.513 | 122 | 14.42 | 3.83 |
| F | 1 | 1.868 | 30.134 | 47.530 | 82.170 | 142 | 16.93 | 4.46 |
| F | 1 | 1.895 | 33.070 | 49.048 | 82.993 | 167 | 19.86 | 5.26 |
| F | 1 | 1.919 | 32.084 | 48.436 | 82.652 | 157 | 18.68 | 4.93 |
| F | 1 | 1.868 | 29.813 | 48.368 | 82.732 | 160 | 18.55 | 5.01 |
| F | 1 | 1.866 | 28.126 | 46.614 | 81.677 | 126 | 15.16 | 3.99 |
| F | 1 | 1.906 | 27.596 | 47.467 | 82.238 | 145 | 16.81 | 4.53 |
| F | 1 | 1.917 | 26.627 | 46.972 | 81.949 | 136 | 15.85 | 4.25 |
| F | 1 | 2.103 | 23.497 | 44.559 | 80.567 | 92 | 11.18 | 2.91 |
| F | 1 | 1.850 | 27.942 | 46.760 | 81.783 | 130 | 15.44 | 4.09 |
| F | 1 | 1.913 | 27.368 | 47.267 | 82.111 | 141 | 16.42 | 4.41 |
| F | 1 | 1.919 | 26.503 | 46.899 | 81.910 | 135 | 15.71 | 4.21 |
| F | 1 | 1.872 | 29.135 | 47.098 | 81.940 | 135 | 16.09 | 4.24 |
| F | 1 | 1.914 | 27.906 | 47.333 | 82.144 | 142 | 16.55 | 4.44 |
| F | 1 | 1.912 | 28.094 | 47.449 | 82.208 | 144 | 16.77 | 4.50 |
| F | 1 | 1.904 | 26.276 | 47.132 | 82.067 | 140 | 16.16 | 4.36 |
| F | 1 | 1.920 | 26.377 | 46.806 | 81.859 | 133 | 15.53 | 4.16 |
| Ga | 1 | 1.862 | 24.730 | 45.233 | 80.943 | 381 | 3.53 | 0.93 |
| Ga | 1 | 1.850 | 24.609 | 45.232 | 80.944 | 381 | 3.53 | 0.93 |
| Sb | 1 | 1.906 | 14.626 | 42.110 | 79.330 | 351 | 1.05 | 0.28 |
| Sb | 1 | 1.904 | 14.345 | 42.150 | 79.354 | 355 | 1.06 | 0.28 |
| Sb | 1 | 1.913 | 14.713 | 42.074 | 79.305 | 345 | 1.04 | 0.28 |
| Sb | 1 | 1.912 | 14.716 | 42.158 | 79.355 | 356 | 1.07 | 0.28 |
| Sb | 1 | 1.903 | 14.387 | 42.124 | 79.340 | 353 | 1.05 | 0.28 |

### Limits

As a test, six supercells were drawn from the harmonic phonons' own distribution of displacements, with zero-point motion. This is the rms force that the harmonic constants miss in them, as a share of the whole, at the first of 100, 300 and 600 K where it passes 40%. The test's supercell is smaller than the phonons', and has harmonic constants of its own. A large share need not shift an element's mean frequency much.

| T (K) | All atoms of S4 | F | Ga | Sb |
| --- | --- | --- | --- | --- |
| 600 | 46% | 46% | 36% | 50% |

The motion is harmonic, so the peaks are symmetric. These values have no error bar of their own. With the force constants interpolated between the supercell's own wave vectors, S4 has imaginary modes down to 0.68i THz, which are left out of any sum that meets them. At q = (−1/9, 5/27, 2/27) in the conventional cell's reciprocal axes, interpolation gives 0.68i THz, and a supercell that holds that wave vector gives 0.47 THz. So that mode is an artefact of the interpolation. False softness tends to overstate the atoms' thermal motion, and makes other values that hang on the lowest modes less sure. In S4 46% of the rms force at 600 K isn't harmonic, so its values at that temperature and above are rough. No separate long-range electric term is added to the phonons, so the splitting of longitudinal from transverse optical modes is missing at Γ and rough near it.

## Optical properties of Ga2Sb5F21 in polymorph S4

It is one ordered structure, in space group P1.

#### Set-up

The cell has 28 atoms, and these vectors in Å, which fix the axes x, y and z and all fractional coordinates: a₁ = (4.7051, -0.0047, -0.0007); a₂ = (-1.0568, 8.9051, 0.1020); a₃ = (-2.1193, -1.4937, 9.8689). The ground state is that of r²SCAN+rVV10 in VASP, at 600 eV on a 5×3×3 mesh, with 248 valence electrons.

```
       N       E                     dE             d eps       ncg     rms          rms(c)
DAV:   1    -0.280334994612E+03   -0.28033E+03   -0.66803E+00 13197   0.468E+01    0.434E+00
DAV:   2    -0.280028702518E+03    0.30629E+00   -0.16530E+00 13224   0.268E+01    0.133E+00
DAV:   3    -0.280042065423E+03   -0.13363E-01   -0.45151E-01 13701   0.842E+00    0.118E+00
DAV:   4    -0.280047088844E+03   -0.50234E-02   -0.74027E-02 13584   0.273E+00    0.123E+00
DAV:   5    -0.280049014707E+03   -0.19259E-02   -0.19610E-02 13791   0.877E-01    0.151E+00
DAV:   6    -0.280049295160E+03   -0.28045E-03   -0.10034E-02 13386   0.122E+00    0.166E+00
DAV:   7    -0.280051994206E+03   -0.26990E-02   -0.91402E-03 13386   0.196E+00    0.185E+00
DAV:   8    -0.280051864951E+03    0.12925E-03   -0.45368E-03 13692   0.578E-01    0.205E+00
DAV:   9    -0.280051964668E+03   -0.99716E-04   -0.13353E-03 12486   0.273E-01    0.223E+00
DAV:  10    -0.280052179870E+03   -0.21520E-03   -0.52371E-04 11244   0.168E-01    0.235E+00
DAV:  11    -0.280052351466E+03   -0.17160E-03   -0.21598E-04 10065   0.124E-01    0.245E+00
DAV:  12    -0.280052535683E+03   -0.18422E-03   -0.10642E-04  8877   0.119E-01    0.255E+00
DAV:  13    -0.280052295328E+03    0.24036E-03   -0.13021E-04  8949   0.169E-01    0.248E+00
DAV:  14    -0.280052638045E+03   -0.34272E-03   -0.10179E-04  7428   0.198E-01    0.262E+00
DAV:  15    -0.280052777271E+03   -0.13923E-03   -0.76984E-05  9372   0.934E-02    0.268E+00
DAV:  16    -0.280052566449E+03    0.21082E-03   -0.10019E-04  7761   0.192E-01    0.250E+00
DAV:  17    -0.280049650341E+03    0.29161E-02   -0.65209E-03 10965   0.151E+00    0.108E+00
DAV:  18    -0.280049071348E+03    0.57899E-03   -0.38788E-03 12360   0.661E-01    0.836E-01
DAV:  19    -0.280049120886E+03   -0.49538E-04   -0.16737E-03 12243   0.259E-01    0.805E-01
DAV:  20    -0.280048897092E+03    0.22379E-03   -0.43778E-04 10650   0.229E-01    0.710E-01
DAV:  21    -0.280048932902E+03   -0.35809E-04   -0.22419E-04  9786   0.994E-02    0.752E-01
DAV:  22    -0.280048893646E+03    0.39255E-04   -0.99290E-05  8175   0.658E-02    0.742E-01
DAV:  23    -0.280048688391E+03    0.20526E-03   -0.81941E-05  7698   0.756E-02    0.578E-01
DAV:  24    -0.280048129570E+03    0.55882E-03   -0.23153E-04  8121   0.136E-01    0.274E-01
DAV:  25    -0.280048022472E+03    0.10710E-03   -0.13636E-04  8760   0.107E-01    0.232E-01
DAV:  26    -0.280047888057E+03    0.13441E-03   -0.87715E-05  8193   0.894E-02    0.183E-01
DAV:  27    -0.280047767643E+03    0.12041E-03   -0.54892E-05  7104   0.107E-01    0.117E-01
DAV:  28    -0.280047661732E+03    0.10591E-03   -0.51914E-05  7383   0.798E-02    0.745E-02
DAV:  29    -0.280047622290E+03    0.39442E-04   -0.25630E-05  6672   0.544E-02    0.562E-02
DAV:  30    -0.280047607894E+03    0.14396E-04   -0.29388E-05  6969   0.492E-02    0.565E-02
DAV:  31    -0.280047606520E+03    0.13735E-05   -0.75205E-06  6132   0.354E-02
   1 F= -.28004761E+03 E0= -.28004761E+03  d E =-.932004E-11
```

Its density was then held while many empty bands were found on other meshes. ε₂ is the sum of the squared dipoles of all the vertical transitions at each energy, integrated by tetrahedra, and ε₁ follows from it by the Kramers–Kronig relation. This treats electrons and holes as independent, so it has no excitons, no local fields and no transitions that need a phonon. These are the optical run's main settings.

```
ENCUT = 600
NBANDS = 252
ISMEAR = -5
SIGMA = 0.03
METAGGA = R2SCAN
LUSE_VDW = True
BPARAM = 11.95
CPARAM = 0.0093
ICHARG = 11
LOPTICS = True
OMEGAMAX = 120
NEDOS = 12001
CSHIFT = 1e-06
```

#### Convergence

On the 4×2×2 mesh VASP's real part begins with the static tensor:

```
  frequency dependent      REAL DIELECTRIC FUNCTION (independent particle, no local field effects) density-density
     E(ev)        X           Y           Z          XY          YZ          ZX
    0.000000    2.618292    2.660559    2.646107   -0.002192    0.080674    0.008594
```

On the 6×3×3 mesh VASP's real part begins with the static tensor:

```
  frequency dependent      REAL DIELECTRIC FUNCTION (independent particle, no local field effects) density-density
     E(ev)        X           Y           Z          XY          YZ          ZX
    0.000000    2.639625    2.680178    2.666013   -0.002251    0.080237    0.008713
```

| Mesh | Distinct points | Bands | Complete to (eV) | Least direct gap (eV) | ε₁(0) along x | Along y | Along z | Mean |
| --- | --- | --- | --- | --- | --- | --- | --- | --- |
| 4×2×2 | 12 | 252 | 28.04 | 5.276 | 2.618 | 2.661 | 2.646 | 2.642 |
| 6×3×3 | 28 | 270 | 30.08 | 5.306 | 2.640 | 2.680 | 2.666 | 2.662 |

A run is complete up to its top band's lowest level, measured from the valence top. VASP rounds the number of bands up to suit its processors, so two meshes can have unlike numbers. The finer mesh is the one used from here on. As a check, the static limit was also summed directly from the dipoles at the mesh's points, as ε = 1 + (8π e²/V) Σ w r²/ΔE, where r² is the squared dipole as a mean over x, y and z, with e² = 14.400 eV Å, V = 414.15 Å³ and w each point's weight with its spins. That gives 2.662, against 2.662 from VASP. Up to 26 eV, where both runs are complete, this sum is 2.570 on the coarser mesh and 2.570 on the finer. The table shows how this sum and the oscillator strengths build up with the transitions' energy.

| Up to (eV) | ε₁(0) so far | Electrons' worth of strength |
| --- | --- | --- |
| 6 | 1.107 | 1.08 |
| 7 | 1.440 | 5.21 |
| 8 | 1.615 | 8.18 |
| 9 | 1.807 | 12.36 |
| 10 | 1.946 | 16.11 |
| 11 | 2.040 | 19.19 |
| 12 | 2.097 | 21.44 |
| 13 | 2.139 | 23.42 |
| 14 | 2.182 | 25.76 |
| 16 | 2.274 | 31.96 |
| 18 | 2.361 | 39.57 |
| 20 | 2.438 | 47.86 |
| 22 | 2.497 | 55.64 |
| 24 | 2.538 | 62.10 |
| 26 | 2.570 | 68.04 |
| 28 | 2.593 | 73.20 |
| 30 | 2.611 | 77.68 |
| all | 2.662 | 105.20 |

A complete set of bands would give about the cell's 248 electrons, so 143 are missing, all in transitions above 30.08 eV. One electron's strength at the energy ΔE adds (4π e² ħ²/mV)/ΔE² = 3.33 eV²/ΔE² to the static permittivity. So the permittivity here is too low, by at most 143 × 3.33/30.08² = 0.53, and by less as far as those transitions lie higher.

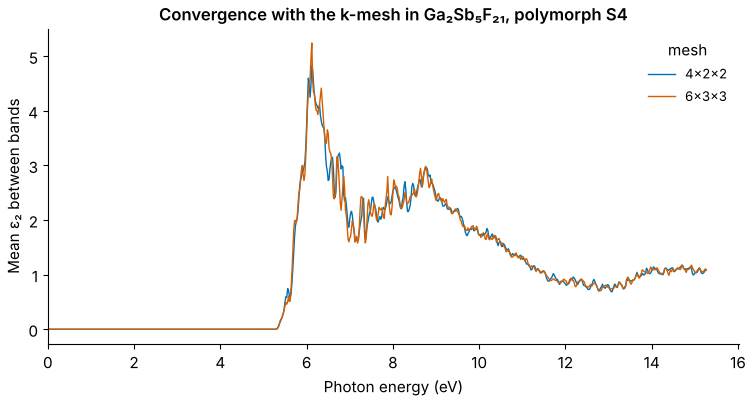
The mean ε₂ of transitions between bands on each k-mesh, as calculated, with no shift and no further smoothing.

#### The gap

The band edges were sought on the finer mesh and in a further run at the held density, at Γ and at the band edges' own points. These are VASP's levels in eV round the gap, where the edges and the least direct gap lie.

```
 k-point     2 :      -0.5000    0.0000    0.5000
  band No.  band energies     occupation
    123      -0.1400      2.00000
    124       0.1275      2.00000
    125       5.4186      0.00000
    126       5.5951      0.00000
 k-point     3 :       0.0000    0.5000   -0.5000
  band No.  band energies     occupation
    123      -0.2933      2.00000
    124       0.0364      2.00000
    125       5.3122      0.00000
    126       5.8817      0.00000
```

So r²SCAN+rVV10 has the valence top at (-0.5, 0, 0.5) and the conduction bottom at (0, 0.5, -0.5), and its gap is 5.3122 − 0.1275 = 5.185 eV. The least direct gap is 5.276 eV, at (0, 0.5, -0.5).

A semilocal functional tends to make gaps too narrow, so the levels were calculated again in the hybrid HSE06. A gap needs fewer k-points than a spectrum does. It was run at 500 eV on a 3×2×2 mesh, with the band edges' own points added at no weight where the mesh lacks them. r²SCAN was run first with the same settings and no rVV10, to give the starting orbitals and a gap to compare with.

```
 k-point     9 :      -0.5000    0.0000    0.5000
  band No.  band energies     occupation
    123      -0.1323      2.00000
    124       0.1344      2.00000
    125       5.4653      0.00000
    126       5.6436      0.00000
 k-point     7 :       0.0000    0.5000    0.5000
  band No.  band energies     occupation
    123      -0.2855      2.00000
    124       0.0432      2.00000
    125       5.3500      0.00000
    126       5.9187      0.00000
```

Its gap is 5.3500 − 0.1344 = 5.216 eV, and its least direct gap among these few points 5.307 eV. The hybrid then took these settings and cycles.

```
ENCUT = 500
NBANDS = 140
GGA = PE
LHFCALC = True
HFSCREEN = 0.20787
PRECFOCK = Fast
```

```
       N       E                     dE             d eps       ncg     rms          rms(c)
DAV:   1    -0.168782883966E+03   -0.16878E+03   -0.35799E+00  4240   0.149E+01    0.104E+00
DAV:   2    -0.168848060330E+03   -0.65176E-01   -0.51422E-01  4820   0.520E+00    0.152E+00
DAV:   3    -0.168850349673E+03   -0.22893E-02   -0.15773E-02  4240   0.761E-01    0.133E+00
DAV:   4    -0.168850352613E+03   -0.29395E-05   -0.20158E-03  2580   0.326E-01    0.106E+00
DAV:   5    -0.168850403618E+03   -0.51005E-04   -0.51398E-04  1840   0.308E-01    0.801E-01
DAV:   6    -0.168850487443E+03   -0.83825E-04   -0.42460E-04  1800   0.356E-01    0.603E-01
DAV:   7    -0.168850572855E+03   -0.85412E-04   -0.39384E-04  1800   0.380E-01
   1 F= -.16885057E+03 E0= -.16885057E+03  d E =-.916778E-30
```

These are its levels at every point that was run.

```
 k-point     1 :       0.0000    0.0000    0.0000
  band No.  band energies     occupation
    123      -0.8137      2.00000
    124      -0.6347      2.00000
    125       5.7672      0.00000
    126       6.2019      0.00000
 k-point     2 :       0.3333    0.0000    0.0000
  band No.  band energies     occupation
    123      -0.7048      2.00000
    124      -0.4984      2.00000
    125       5.9449      0.00000
    126       6.0096      0.00000
 k-point     3 :       0.0000    0.5000    0.0000
  band No.  band energies     occupation
    123      -0.8467      2.00000
    124      -0.6152      2.00000
    125       5.7858      0.00000
    126       6.3411      0.00000
 k-point     4 :       0.3333    0.5000    0.0000
  band No.  band energies     occupation
    123      -0.6879      2.00000
    124      -0.6057      2.00000
    125       5.9406      0.00000
    126       6.0983      0.00000
 k-point     5 :       0.0000    0.0000    0.5000
  band No.  band energies     occupation
    123      -0.8294      2.00000
    124      -0.5408      2.00000
    125       6.0627      0.00000
    126       6.1412      0.00000
 k-point     6 :       0.3333    0.0000    0.5000
  band No.  band energies     occupation
    123      -0.7218      2.00000
    124      -0.4521      2.00000
    125       5.8501      0.00000
    126       6.0992      0.00000
 k-point     7 :       0.0000    0.5000    0.5000
  band No.  band energies     occupation
    123      -0.8898      2.00000
    124      -0.5217      2.00000
    125       5.6873      0.00000
    126       6.2198      0.00000
 k-point     8 :       0.3333    0.5000    0.5000
  band No.  band energies     occupation
    123      -0.7723      2.00000
    124      -0.5252      2.00000
    125       5.8899      0.00000
    126       6.1194      0.00000
 k-point     9 :      -0.5000    0.0000    0.5000
  band No.  band energies     occupation
    123      -0.6941      2.00000
    124      -0.4036      2.00000
    125       5.7840      0.00000
    126       5.9743      0.00000
```

The valence top lies at (-0.5, 0, 0.5) and the conduction bottom at (0, 0.5, 0.5), so the gap is 5.6873 − (-0.4036) = 6.091 eV. Among these points the least direct gap is 6.188 eV, at (-0.5, 0, 0.5). At the same settings the hybrid thus changes the gap by +0.875 eV. Those settings, with no rVV10, a lower cutoff and fewer points, take the gap from r²SCAN+rVV10's 5.185 to 5.216 eV, which no error bar here covers. Against the gap of the spectrum's own bands, HSE06's lies 6.0909 − 5.1847 = 0.9062 eV higher. Moving all their empty levels up by that puts their least direct gap at 5.276 + 0.906 = 6.18 eV.

For an error bar both were run again on a 2×1×1 mesh. First r²SCAN, then HSE06:

```
 k-point     3 :      -0.5000    0.0000    0.5000
  band No.  band energies     occupation
    123      -0.1287      2.00000
    124       0.1369      2.00000
    125       5.4662      0.00000
    126       5.6460      0.00000
 k-point     4 :       0.0000    0.5000   -0.5000
  band No.  band energies     occupation
    123      -0.2821      2.00000
    124       0.0450      2.00000
    125       5.3491      0.00000
    126       5.9209      0.00000
```

```
 k-point     3 :      -0.5000    0.0000    0.5000
  band No.  band energies     occupation
    123      -0.7146      2.00000
    124      -0.4236      2.00000
    125       5.7932      0.00000
    126       5.9865      0.00000
 k-point     4 :       0.0000    0.5000   -0.5000
  band No.  band energies     occupation
    123      -0.8769      2.00000
    124      -0.5091      2.00000
    125       5.6789      0.00000
    126       6.2160      0.00000
```

Here the gaps are 5.3491 − 0.1369 = 5.212 eV and 5.6789 − (-0.4236) = 6.102 eV, so the hybrid's change is +0.890 eV. HSE06's gaps on the two meshes differ by |6.0909 − 6.1025| = 0.0116 eV.

Heavy atoms' orbitals make up part of the band edges, so r²SCAN was also run with spinors and spin–orbit coupling, self-consistently on a 3×2×2 mesh with the band edges' own points added. These are the edges without the coupling, and then with it, where each level holds one electron.

```
 k-point     9 :      -0.5000    0.0000    0.5000
  band No.  band energies     occupation
    123      -0.1322      2.00000
    124       0.1345      2.00000
    125       5.4655      0.00000
    126       5.6436      0.00000
 k-point     7 :       0.0000    0.5000    0.5000
  band No.  band energies     occupation
    123      -0.2855      2.00000
    124       0.0435      2.00000
    125       5.3501      0.00000
    126       5.9188      0.00000
```

```
 k-point    13 :      -0.5000    0.0000    0.5000
  band No.  band energies     occupation
    245      -0.1362      1.00000
    246      -0.1362      1.00000
    247       0.1301      1.00000
    248       0.1301      1.00000
    249       5.4053      0.00000
    250       5.4053      0.00000
    251       5.5709      0.00000
    252       5.5709      0.00000
 k-point    10 :       0.0000    0.5000    0.5000
  band No.  band energies     occupation
    245      -0.2883      1.00000
    246      -0.2883      1.00000
    247       0.0392      1.00000
    248       0.0392      1.00000
    249       5.2977      0.00000
    250       5.2977      0.00000
    251       5.8284      0.00000
    252       5.8284      0.00000
```

The gap goes from 5.3501 − 0.1345 = 5.216 eV to 5.2977 − 0.1301 = 5.168 eV, a change of -0.048 eV. Added to HSE06's gap, that gives 6.04 eV. The spectrum below leaves the coupling out.

#### Which transitions are allowed

A transition's oscillator strength along an axis is f = ΔE |r|² / (ħ²/2m), with r the dipole between its two states, read from VASP's file WAVEDER. It is added up over degenerate levels, for one spin. ħ²/2m is 3.810 eV Å². Here and below, physical constants are CODATA's. V1 is the highest filled band and C1 the lowest empty one. Here a transition counts as allowed if f reaches 0.05 along some axis, as forbidden if it stays under 0.001, and as weak in between. These are the lowest at the points of the further run, among those from at most the 11 highest filled bands to at most the 7 lowest empty ones, with r²SCAN+rVV10's own energies.

At (0.5, 0, 0.333):

| ΔE (eV) | From | To | r² along x, y, z (Å²) | f along x | f along y | f along z | Kind |
| --- | --- | --- | --- | --- | --- | --- | --- |
| 5.306 | V1 (F p 55%, Sb s 27% and Sb p 16%) | C1 (Sb p 62% and F p 23%) | 0.0056, 0.0431, 0.0042 | 0.0077 | 0.0601 | 0.0058 | allowed |
| 5.464 | V1 (F p 55%, Sb s 27% and Sb p 16%) | C2 (Sb p 60% and F p 24%) | 0.0002, 0.0054, 0.0174 | 0.0003 | 0.0078 | 0.0250 | weak |
| 5.561 | V2 (F p 55%, Sb s 27% and Sb p 16%) | C1 (Sb p 62% and F p 23%) | 0.0047, 0.0104, 0.0150 | 0.0068 | 0.0152 | 0.0219 | weak |
| 5.684 | V1 (F p 55%, Sb s 27% and Sb p 16%) | C3 (Sb p 61% and F p 23%) | 0.0020, 0.1653, 0.0047 | 0.0030 | 0.2466 | 0.0071 | allowed |
| 5.688 | V3 (F p 57%, Sb s 26% and Sb p 15%) | C1 (Sb p 62% and F p 23%) | 0.1750, 0.0505, 0.0439 | 0.2612 | 0.0754 | 0.0656 | allowed |
| 5.719 | V2 (F p 55%, Sb s 27% and Sb p 16%) | C2 (Sb p 60% and F p 24%) | 0.0166, 0.1381, 0.0110 | 0.0249 | 0.2072 | 0.0165 | allowed |
| 5.724 | V1 (F p 55%, Sb s 27% and Sb p 16%) | C4 (Sb p 62% and F p 21%) | 0.0947, 0.0217, 0.0247 | 0.1423 | 0.0326 | 0.0371 | allowed |
| 5.786 | V4 (F p 56%, Sb s 26% and Sb p 16%) | C1 (Sb p 62% and F p 23%) | 0.2769, 0.0236, 0.0668 | 0.4206 | 0.0358 | 0.1015 | allowed |
| 5.847 | V3 (F p 57%, Sb s 26% and Sb p 15%) | C2 (Sb p 60% and F p 24%) | 0.2038, 0.0098, 0.0210 | 0.3128 | 0.0151 | 0.0323 | allowed |
| 5.939 | V2 (F p 55%, Sb s 27% and Sb p 16%) | C3 (Sb p 61% and F p 23%) | 0.1035, 0.0257, 0.0408 | 0.1613 | 0.0401 | 0.0636 | allowed |
| 5.945 | V4 (F p 56%, Sb s 26% and Sb p 16%) | C2 (Sb p 60% and F p 24%) | 0.0960, 0.0111, 0.0017 | 0.1498 | 0.0173 | 0.0026 | allowed |
| 5.979 | V2 (F p 55%, Sb s 27% and Sb p 16%) | C4 (Sb p 62% and F p 21%) | 0.3682, 0.0815, 0.0299 | 0.5778 | 0.1279 | 0.0469 | allowed |

At (-0.5, 0, 0.5):

| ΔE (eV) | From | To | r² along x, y, z (Å²) | f along x | f along y | f along z | Kind |
| --- | --- | --- | --- | --- | --- | --- | --- |
| 5.291 | V1 (F p 55%, Sb s 27% and Sb p 16%) | C1 (Sb p 62% and F p 23%) | 0.0083, 0.0411, 0.0049 | 0.0115 | 0.0571 | 0.0069 | allowed |
| 5.468 | V1 (F p 55%, Sb s 27% and Sb p 16%) | C2 (Sb p 60% and F p 24%) | 0.0000, 0.0011, 0.0017 | 0.0000 | 0.0016 | 0.0025 | weak |
| 5.559 | V2 (F p 56%, Sb s 26% and Sb p 16%) | C1 (Sb p 62% and F p 23%) | 0.0016, 0.0002, 0.0065 | 0.0024 | 0.0002 | 0.0095 | weak |
| 5.676 | V1 (F p 55%, Sb s 27% and Sb p 16%) | C3 (Sb p 62% and F p 23%) | 0.0019, 0.0890, 0.0021 | 0.0029 | 0.1326 | 0.0032 | allowed |
| 5.692 | V1 (F p 55%, Sb s 27% and Sb p 16%) | C4 (Sb p 61% and F p 21%) | 0.0680, 0.1153, 0.0229 | 0.1016 | 0.1722 | 0.0342 | allowed |
| 5.723 | V3 (F p 57%, Sb s 26% and Sb p 15%) | C1 (Sb p 62% and F p 23%) | 0.0325, 0.0584, 0.0017 | 0.0488 | 0.0878 | 0.0026 | allowed |
| 5.735 | V2 (F p 56%, Sb s 26% and Sb p 16%) | C2 (Sb p 60% and F p 24%) | 0.0191, 0.1645, 0.0150 | 0.0287 | 0.2475 | 0.0225 | allowed |
| 5.741 | V4 (F p 56%, Sb s 26% and Sb p 17%) | C1 (Sb p 62% and F p 23%) | 0.4634, 0.0001, 0.1410 | 0.6983 | 0.0001 | 0.2125 | allowed |
| 5.899 | V3 (F p 57%, Sb s 26% and Sb p 15%) | C2 (Sb p 60% and F p 24%) | 0.1852, 0.0196, 0.0007 | 0.2867 | 0.0304 | 0.0011 | allowed |
| 5.918 | V4 (F p 56%, Sb s 26% and Sb p 17%) | C2 (Sb p 60% and F p 24%) | 0.0710, 0.0032, 0.0039 | 0.1103 | 0.0049 | 0.0061 | allowed |
| 5.943 | V2 (F p 56%, Sb s 26% and Sb p 16%) | C3 (Sb p 62% and F p 23%) | 0.3622, 0.0819, 0.0005 | 0.5651 | 0.1278 | 0.0008 | allowed |
| 5.960 | V2 (F p 56%, Sb s 26% and Sb p 16%) | C4 (Sb p 61% and F p 21%) | 0.1332, 0.0452, 0.0864 | 0.2084 | 0.0707 | 0.1351 | allowed |

At (0, 0.5, -0.5):

| ΔE (eV) | From | To | r² along x, y, z (Å²) | f along x | f along y | f along z | Kind |
| --- | --- | --- | --- | --- | --- | --- | --- |
| 5.276 | V1 (F p 57%, Sb s 27% and Sb p 14%) | C1 (Ga s 41%, Sb p 30%, F p 15% and F s 11%) | 0.0036, 0.0054, 0.0865 | 0.0050 | 0.0075 | 0.1197 | allowed |
| 5.606 | V2 (F p 60%, Sb s 25% and Sb p 13%) | C1 (Ga s 41%, Sb p 30%, F p 15% and F s 11%) | 0.0004, 0.0389, 0.0071 | 0.0006 | 0.0572 | 0.0104 | allowed |
| 5.845 | V1 (F p 57%, Sb s 27% and Sb p 14%) | C2 (Sb p 64% and F p 17%) | 0.0045, 0.1213, 0.0227 | 0.0069 | 0.1861 | 0.0349 | allowed |
| 5.900 | V3 (F p 66%, Sb s 22% and Sb p 10%) | C1 (Ga s 41%, Sb p 30%, F p 15% and F s 11%) | 0.0001, 0.0253, 0.2720 | 0.0002 | 0.0391 | 0.4211 | allowed |
| 5.960 | V4 (F p 63%, Sb s 23% and Sb p 11%) | C1 (Ga s 41%, Sb p 30%, F p 15% and F s 11%) | 0.0021, 0.2038, 0.1363 | 0.0033 | 0.3189 | 0.2132 | allowed |
| 6.095 | V5 (F p 64%, Sb s 22% and Sb p 11%) | C1 (Ga s 41%, Sb p 30%, F p 15% and F s 11%) | 0.0004, 0.2404, 0.0303 | 0.0007 | 0.3846 | 0.0485 | allowed |
| 6.175 | V2 (F p 60%, Sb s 25% and Sb p 13%) | C2 (Sb p 64% and F p 17%) | 0.0042, 0.1187, 0.3795 | 0.0068 | 0.1923 | 0.6151 | allowed |
| 6.198 | V1 (F p 57%, Sb s 27% and Sb p 14%) | C3 (Sb p 61% and F p 22%) | 0.0014, 0.0014, 0.1835 | 0.0023 | 0.0022 | 0.2985 | allowed |
| 6.276 | V1 (F p 57%, Sb s 27% and Sb p 14%) | C4 (Sb p 58% and F p 25%) | 0.0721, 0.0054, 0.0005 | 0.1187 | 0.0088 | 0.0008 | allowed |
| 6.411 | V1 (F p 57%, Sb s 27% and Sb p 14%) | C5 (Sb p 63% and F p 23%) | 0.0163, 0.0322, 0.1129 | 0.0274 | 0.0541 | 0.1900 | allowed |
| 6.469 | V3 (F p 66%, Sb s 22% and Sb p 10%) | C2 (Sb p 64% and F p 17%) | 0.0238, 0.0351, 0.0232 | 0.0404 | 0.0595 | 0.0393 | allowed |
| 6.517 | V1 (F p 57%, Sb s 27% and Sb p 14%) | C6 (Sb p 62% and F p 24%) | 0.0597, 0.0179, 0.0150 | 0.1021 | 0.0306 | 0.0257 | allowed |

At Γ:

| ΔE (eV) | From | To | r² along x, y, z (Å²) | f along x | f along y | f along z | Kind |
| --- | --- | --- | --- | --- | --- | --- | --- |
| 5.478 | V1 (F p 58%, Sb s 26% and Sb p 14%) | C1 (Sb p 37%, Ga s 34%, F p 16% and F s 10%) | 0.0137, 0.0188, 0.0502 | 0.0197 | 0.0270 | 0.0722 | allowed |
| 5.647 | V2 (F p 59%, Sb s 26% and Sb p 13%) | C1 (Sb p 37%, Ga s 34%, F p 16% and F s 10%) | 0.0358, 0.0047, 0.0428 | 0.0530 | 0.0070 | 0.0634 | allowed |
| 5.679 | V3 (F p 61%, Sb s 25% and Sb p 12%) | C1 (Sb p 37%, Ga s 34%, F p 16% and F s 10%) | 0.0010, 0.0034, 0.5448 | 0.0015 | 0.0050 | 0.8121 | allowed |
| 5.905 | V1 (F p 58%, Sb s 26% and Sb p 14%) | C2 (Sb p 64% and F p 22%) | 0.0025, 0.0961, 0.0578 | 0.0038 | 0.1489 | 0.0895 | allowed |
| 5.948 | V4 (F p 58%, Sb s 25% and Sb p 14%) | C1 (Sb p 37%, Ga s 34%, F p 16% and F s 10%) | 0.0081, 0.0107, 0.2430 | 0.0126 | 0.0168 | 0.3794 | allowed |
| 6.072 | V1 (F p 58%, Sb s 26% and Sb p 14%) | C3 (Sb p 54% and F p 26%) | 0.0166, 0.2446, 0.0157 | 0.0265 | 0.3898 | 0.0251 | allowed |
| 6.074 | V2 (F p 59%, Sb s 26% and Sb p 13%) | C2 (Sb p 64% and F p 22%) | 0.0147, 0.5879, 0.0087 | 0.0235 | 0.9373 | 0.0138 | allowed |
| 6.106 | V3 (F p 61%, Sb s 25% and Sb p 12%) | C2 (Sb p 64% and F p 22%) | 0.0159, 0.0145, 0.0069 | 0.0254 | 0.0232 | 0.0110 | weak |
| 6.242 | V2 (F p 59%, Sb s 26% and Sb p 13%) | C3 (Sb p 54% and F p 26%) | 0.0027, 0.0824, 0.0042 | 0.0045 | 0.1349 | 0.0069 | allowed |
| 6.273 | V3 (F p 61%, Sb s 25% and Sb p 12%) | C3 (Sb p 54% and F p 26%) | 0.0257, 0.1504, 0.0366 | 0.0423 | 0.2477 | 0.0603 | allowed |
| 6.361 | V1 (F p 58%, Sb s 26% and Sb p 14%) | C4 (Sb p 51%, F p 23% and Ga s 14%) | 0.0018, 0.0557, 0.0194 | 0.0029 | 0.0931 | 0.0324 | allowed |
| 6.375 | V4 (F p 58%, Sb s 25% and Sb p 14%) | C2 (Sb p 64% and F p 22%) | 0.0076, 0.1242, 0.0035 | 0.0127 | 0.2078 | 0.0059 | allowed |

The lowest transition, at (0, 0.5, -0.5), goes from F p 57%, Sb s 27% and Sb p 14% to Ga s 41%, Sb p 30%, F p 15% and F s 11%. It is allowed, with f = 0.120 along z.

#### The spectrum

These are rows of VASP's imaginary part, every 0.1 eV and then every 0.5, on the 6×3×3 mesh, from just under the gap, before any shift.

```
  frequency dependent IMAGINARY DIELECTRIC FUNCTION (independent particle, no local field effects) density-density
     E(ev)      X         Y         Z        XY        YZ        ZX
    5.000000    0.000000    0.000000    0.000000    0.000000    0.000000    0.000000
    5.100000    0.000000    0.000000    0.000000    0.000000    0.000000    0.000000
    5.200000    0.000000    0.000000    0.000000    0.000000    0.000000    0.000000
    5.300000    0.000000    0.000000    0.000000    0.000000    0.000000    0.000000
    5.400000    0.112831    0.188086    0.236365   -0.064086    0.032860    0.077787
    5.500000    0.254745    0.427773    0.601946   -0.122939    0.089345    0.177794
    5.600000    0.684955    0.367781    0.399713   -0.105481    0.024332    0.130095
    5.700000    1.694741    1.292737    2.435279   -0.256412    0.222206    0.153586
    5.800000    2.134958    2.323337    2.299546   -0.350413    0.318550    0.134816
    5.900000    3.572111    2.841000    2.649777   -0.095863    0.522784    0.166913
    6.000000    4.145311    3.278181    3.369498   -0.296603    1.184290    0.323678
    6.100000    5.901241    4.268384    4.765328   -0.753513    2.083715    0.023710
    6.200000    5.032478    3.681334    3.619492   -0.331976    0.915961   -0.109115
    6.300000    4.450454    3.926438    3.965219    0.086345    0.865227    0.293444
    6.400000    3.959451    3.658773    3.577160    0.108810    0.620431    0.445250
    6.500000    3.509316    3.525036    3.885505    0.138916    0.648366    0.064213
    6.600000    3.047486    2.830808    2.651228    0.145556    0.888728    0.215326
    6.700000    3.079360    4.017160    2.554933    0.060952    0.786199    0.156721
    6.800000    2.136551    2.356220    1.946761    0.154539    0.582526    0.258046
    6.900000    1.844350    2.721977    1.850700    0.150363    0.385993    0.052050
    7.000000    1.272946    2.375997    1.426892    0.177105    0.286135    0.076734
    7.100000    1.384614    2.487846    1.682530    0.340660    0.352196    0.124607
    7.200000    1.206930    2.175100    1.506651    0.140222    0.319903    0.083472
    7.300000    1.735593    3.391843    2.065868    0.420369    0.520243   -0.000510
    7.400000    1.498159    2.397958    2.056908    0.133958    0.459290   -0.040341
    7.500000    1.780992    2.360046    2.089002    0.115352    0.482392   -0.188368
    7.600000    1.610891    2.424449    2.306224    0.169075    0.430608   -0.114986
    7.700000    1.668602    2.606044    2.291612    0.009243   -0.039860    0.119350
    7.800000    1.760980    2.190301    2.087797   -0.045775   -0.275497   -0.002526
    7.900000    2.030205    2.717349    2.510046   -0.262025   -0.187509   -0.001436
    8.000000    2.435929    2.470303    2.526480   -0.099984   -0.457325   -0.155478
    8.100000    2.666587    2.571383    2.609635   -0.069577   -0.138569   -0.238491
    8.200000    2.266867    2.218018    2.088614   -0.135909    0.000516   -0.156981
    8.300000    2.238809    2.306275    2.727733   -0.009632   -0.238095   -0.317334
    8.400000    2.329263    2.527046    2.443798   -0.028426   -0.225767   -0.327540
    8.500000    2.565185    2.264446    2.956675   -0.205455   -0.104215   -0.138900
    8.600000    2.378961    2.428875    3.286427   -0.241367   -0.343619   -0.310093
    8.700000    2.231230    2.511758    3.429692   -0.093720   -0.597337   -0.023736
    8.800000    2.339322    2.670800    3.417507   -0.128824   -0.673128   -0.029541
    8.900000    2.349685    2.606312    3.309844    0.007168   -0.587593   -0.190431
    9.000000    2.088958    2.127726    2.834831    0.038076   -0.122040   -0.238816
    9.100000    2.180072    2.162501    2.930375    0.113471   -0.082937   -0.246295
    9.200000    2.144420    2.226275    2.602167    0.220802   -0.104461   -0.215266
    9.300000    2.088608    2.091042    2.602856    0.138165   -0.113360   -0.165058
    9.400000    1.934648    1.998975    2.543519    0.081540    0.015390   -0.142522
    9.500000    1.927005    1.990253    2.500000    0.179052   -0.109450   -0.206637
    9.600000    1.836858    1.944282    2.029928    0.183501   -0.103642   -0.068891
    9.700000    1.623481    1.933671    1.882137    0.083150   -0.039725    0.013892
    9.800000    1.667746    1.868344    1.934287    0.117248    0.026059   -0.031963
    9.900000    1.644540    1.886448    1.919097    0.094153   -0.029503   -0.002285
   10.000000    1.670585    1.754761    1.726514    0.164870   -0.023213    0.009270
   10.100000    1.621006    1.888157    1.799891    0.150694   -0.025374    0.093412
   10.200000    1.692127    1.768944    1.832956    0.096039   -0.032684    0.134482
   10.300000    1.568148    1.702958    1.642409    0.053958   -0.014057    0.031560
   10.400000    1.568508    1.599828    1.575585    0.049230   -0.009442    0.044354
   10.500000    1.681656    1.518607    1.439914   -0.077256   -0.044023   -0.005758
   10.600000    1.462783    1.628126    1.389978   -0.041169   -0.091915    0.033110
   10.700000    1.344806    1.482821    1.378396    0.020617   -0.085981    0.036139
   10.800000    1.397915    1.378439    1.299081   -0.007885   -0.121001    0.000737
   10.900000    1.277599    1.383689    1.254615   -0.062258   -0.143712   -0.011711
   11.000000    1.353834    1.354116    1.309408    0.026642   -0.148812   -0.033633
   11.100000    1.332743    1.231136    1.325662   -0.002596   -0.086035    0.002803
   11.200000    1.135109    1.154743    1.142167   -0.062285   -0.144444    0.085306
   11.300000    1.087123    1.073769    1.089328   -0.020409   -0.114654    0.061723
   11.400000    1.131017    1.105594    0.996141   -0.030586   -0.101574    0.011788
   11.500000    1.037515    1.122029    1.069524    0.020765   -0.047199    0.047015
   11.600000    0.942884    0.994653    0.886147    0.018596   -0.055540   -0.022089
   11.700000    0.886332    0.999350    0.883313    0.068226   -0.035140   -0.055031
   11.800000    0.828124    0.967444    0.893779    0.102468   -0.093398   -0.055411
   11.900000    0.918814    0.939799    0.825244    0.027606   -0.072765   -0.023712
   12.000000    0.980531    0.940858    0.763653   -0.031694   -0.102848   -0.016273
   12.100000    0.977180    0.899072    0.855615    0.013648   -0.097881   -0.061652
   12.200000    0.938821    0.794590    0.843608    0.036862   -0.047990   -0.054870
   12.300000    0.965755    0.875985    0.802383   -0.028601   -0.071329   -0.019429
   12.400000    0.956037    0.875744    0.848411   -0.018935   -0.092951   -0.073847
   12.500000    0.885045    0.776750    0.723761   -0.036948   -0.059106   -0.013385
   12.600000    0.861943    0.774551    0.775298   -0.044690   -0.102994    0.013430
   12.700000    0.899712    0.828950    0.767448    0.010019   -0.142615   -0.049899
   12.800000    0.759503    0.688070    0.695149   -0.034610   -0.040845   -0.008011
   12.900000    0.915890    0.707835    0.714985   -0.093695    0.023925   -0.022241
   13.000000    0.884966    0.735298    0.707618   -0.053283    0.013472    0.032581
   13.100000    0.876634    0.727504    0.619610   -0.017337   -0.037544    0.027588
   13.200000    0.820135    0.744153    0.777995   -0.019127    0.029043    0.011517
   13.300000    0.858571    0.776284    0.811124    0.001073    0.002165    0.067867
   13.400000    0.876182    0.699819    0.771320   -0.001633   -0.025249    0.035459
   13.500000    0.869671    0.848523    0.856306   -0.022380   -0.040860    0.032502
   13.600000    0.951041    0.834507    0.945470    0.025642    0.031345    0.015691
   13.700000    0.911863    0.846866    1.055132    0.021964   -0.051228    0.031003
   13.800000    1.052200    0.995176    1.151882    0.127077   -0.085469    0.051443
   13.900000    1.014117    0.986120    1.020511    0.066116   -0.060002    0.075294
   14.000000    1.157524    0.990164    1.156050    0.091668   -0.123768    0.047646
   14.100000    1.060190    1.023037    1.194228    0.064808   -0.084455    0.056865
   14.200000    0.995197    0.992526    1.011831    0.059699   -0.055334   -0.039345
   14.300000    1.138388    1.141572    1.081026    0.067633   -0.135987    0.014475
   14.400000    0.958851    1.070642    0.905634    0.051234   -0.100600   -0.069051
   14.500000    1.122755    1.248260    0.964052    0.046551   -0.045621   -0.056814
   14.600000    1.117339    1.209774    1.057670    0.007316   -0.074623   -0.032851
   14.700000    1.192015    1.407753    0.964609    0.011211   -0.037142   -0.044562
   14.800000    1.107946    1.096164    0.894090    0.049722   -0.062706   -0.046359
   14.900000    1.208117    1.268529    0.956812    0.014465   -0.054408    0.000906
   15.000000    1.114627    1.130887    0.875103   -0.042164   -0.045041    0.009248
   15.100000    1.186125    1.166890    0.944221   -0.044872   -0.063403    0.046521
   15.200000    1.059828    1.106485    0.966603   -0.041745   -0.054936   -0.022433
   15.500000    1.011514    1.145693    1.097720   -0.033824   -0.035152   -0.073722
   16.000000    1.009122    1.048896    1.049145   -0.060912   -0.011934    0.043102
   16.500000    1.136579    1.108379    1.122984   -0.020585   -0.050783    0.024911
   17.000000    1.168841    1.240990    1.160980    0.017227    0.019015   -0.003703
   17.500000    1.230615    1.178512    1.243332    0.055641    0.075208    0.048969
   18.000000    1.186687    1.169732    1.127945    0.006895    0.044150   -0.000626
   18.500000    1.192205    1.160543    1.147857    0.052008    0.016760    0.040408
   19.000000    1.132529    1.102107    1.130405    0.027722    0.026531    0.017172
   19.500000    1.177580    1.072474    1.135801    0.044713    0.050898   -0.031163
   20.000000    1.122299    1.087667    1.098720   -0.004551    0.010742    0.008781
   20.500000    1.071670    1.043587    0.999459   -0.014158   -0.016219   -0.008938
   21.000000    0.992241    1.009056    0.971744    0.023351    0.077851    0.004813
   21.500000    0.903065    0.851368    0.818801    0.000987    0.062180    0.014604
   22.000000    0.876138    0.839774    0.806148   -0.010982    0.030755   -0.039439
   22.500000    0.772623    0.775997    0.820354   -0.016221    0.016607   -0.007187
   23.000000    0.738199    0.706060    0.758129   -0.004498    0.016972   -0.018784
   23.500000    0.663646    0.679320    0.696782    0.017417    0.007155    0.006899
   24.000000    0.647986    0.646156    0.699620   -0.000589   -0.005333   -0.001884
```

Every transition under 30 eV was moved up by the 0.906 eV that brings the gap to HSE06's, with its dipole kept, and ε₁ was found again. That takes the mean static permittivity from 2.66 to 2.52, with principal values from 2.46 to 2.60.

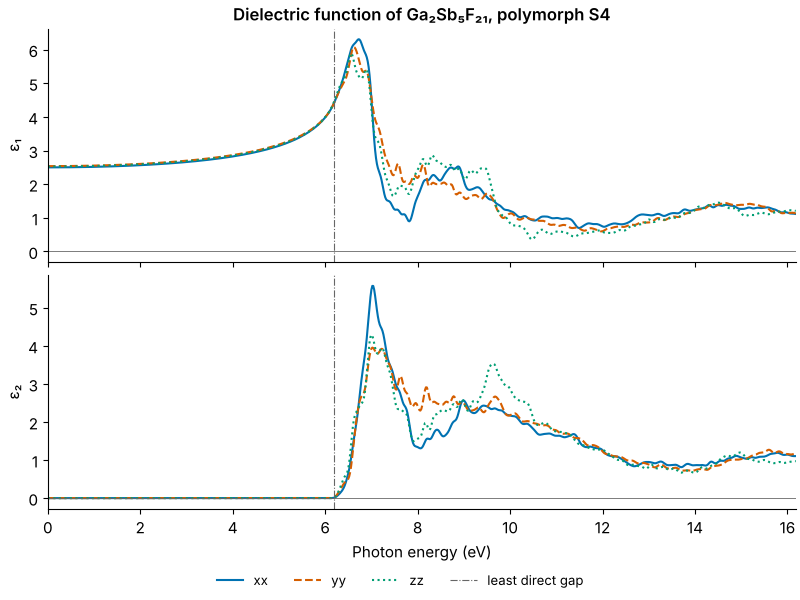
The real (top) and imaginary (bottom) diagonal parts of the dielectric tensor from independent transitions in r²SCAN+rVV10, moved up by 0.91 eV to HSE06's gap, smoothed by 0.05 eV.

The table gives the tensor that results, in the axes above, each value as a mean over 0.02 eV. The complex index is n + ik = √ε, the absorption coefficient is α = 4πk/λ, and the reflectance face on is |(√ε − 1)/(√ε + 1)|². In the table n, k and α are those of the mean of the tensor's diagonal, and R is the mean over its three principal polarisations.

| Energy (eV) | ε₁ xx | ε₁ yy | ε₁ zz | ε₁ xy | ε₁ xz | ε₁ yz | ε₂ xx | ε₂ yy | ε₂ zz | ε₂ xy | ε₂ xz | ε₂ yz | n | k | α (1/µm) | R (%) |
| --- | --- | --- | --- | --- | --- | --- | --- | --- | --- | --- | --- | --- | --- | --- | --- | --- |
| 0.0 | 2.50 | 2.54 | 2.52 | 0.00 | 0.01 | 0.07 | 0.00 | 0.00 | 0.00 | 0.00 | 0.00 | 0.00 | 1.587 | 0.000 | 0.00 | 5.2 |
| 0.5 | 2.50 | 2.54 | 2.53 | 0.00 | 0.01 | 0.07 | 0.00 | 0.00 | 0.00 | 0.00 | 0.00 | 0.00 | 1.589 | 0.000 | 0.00 | 5.2 |
| 1.0 | 2.51 | 2.55 | 2.54 | 0.00 | 0.01 | 0.07 | 0.00 | 0.00 | 0.00 | 0.00 | 0.00 | 0.00 | 1.592 | 0.000 | 0.00 | 5.2 |
| 1.5 | 2.53 | 2.57 | 2.56 | 0.00 | 0.01 | 0.07 | 0.00 | 0.00 | 0.00 | 0.00 | 0.00 | 0.00 | 1.599 | 0.000 | 0.00 | 5.3 |
| 2.0 | 2.56 | 2.60 | 2.59 | 0.00 | 0.01 | 0.08 | 0.00 | 0.00 | 0.00 | 0.00 | 0.00 | 0.00 | 1.608 | 0.000 | 0.00 | 5.4 |
| 2.5 | 2.60 | 2.64 | 2.63 | 0.00 | 0.01 | 0.08 | 0.00 | 0.00 | 0.00 | 0.00 | 0.00 | 0.00 | 1.620 | 0.000 | 0.00 | 5.6 |
| 3.0 | 2.66 | 2.70 | 2.68 | 0.00 | 0.01 | 0.09 | 0.00 | 0.00 | 0.00 | 0.00 | 0.00 | 0.00 | 1.637 | 0.000 | 0.00 | 5.8 |
| 3.5 | 2.73 | 2.77 | 2.75 | 0.00 | 0.01 | 0.10 | 0.00 | 0.00 | 0.00 | 0.00 | 0.00 | 0.00 | 1.659 | 0.000 | 0.00 | 6.1 |
| 4.0 | 2.82 | 2.86 | 2.85 | -0.01 | 0.01 | 0.11 | 0.00 | 0.00 | 0.00 | 0.00 | 0.00 | 0.00 | 1.687 | 0.000 | 0.00 | 6.5 |
| 4.5 | 2.95 | 2.99 | 2.98 | -0.01 | 0.02 | 0.13 | 0.00 | 0.00 | 0.00 | 0.00 | 0.00 | 0.00 | 1.725 | 0.000 | 0.00 | 7.1 |
| 5.0 | 3.14 | 3.18 | 3.16 | -0.01 | 0.02 | 0.15 | 0.00 | 0.00 | 0.00 | 0.00 | 0.00 | 0.00 | 1.777 | 0.000 | 0.00 | 7.8 |
| 5.2 | 3.24 | 3.27 | 3.25 | -0.02 | 0.03 | 0.17 | 0.00 | 0.00 | 0.00 | 0.00 | 0.00 | 0.00 | 1.804 | 0.000 | 0.00 | 8.2 |
| 5.3 | 3.30 | 3.33 | 3.31 | -0.02 | 0.03 | 0.18 | 0.00 | 0.00 | 0.00 | 0.00 | 0.00 | 0.00 | 1.820 | 0.000 | 0.00 | 8.4 |
| 5.4 | 3.36 | 3.39 | 3.37 | -0.02 | 0.03 | 0.19 | 0.00 | 0.00 | 0.00 | 0.00 | 0.00 | 0.00 | 1.837 | 0.000 | 0.00 | 8.7 |
| 5.5 | 3.43 | 3.46 | 3.44 | -0.02 | 0.04 | 0.20 | 0.00 | 0.00 | 0.00 | 0.00 | 0.00 | 0.00 | 1.856 | 0.000 | 0.00 | 9.0 |
| 5.6 | 3.51 | 3.54 | 3.52 | -0.03 | 0.04 | 0.21 | 0.00 | 0.00 | 0.00 | 0.00 | 0.00 | 0.00 | 1.877 | 0.000 | 0.00 | 9.3 |
| 5.7 | 3.60 | 3.62 | 3.61 | -0.03 | 0.04 | 0.23 | 0.00 | 0.00 | 0.00 | 0.00 | 0.00 | 0.00 | 1.900 | 0.000 | 0.00 | 9.6 |
| 5.8 | 3.71 | 3.72 | 3.71 | -0.04 | 0.05 | 0.25 | 0.00 | 0.00 | 0.00 | 0.00 | 0.00 | 0.00 | 1.927 | 0.000 | 0.00 | 10.0 |
| 5.9 | 3.83 | 3.84 | 3.83 | -0.04 | 0.06 | 0.27 | 0.00 | 0.00 | 0.00 | 0.00 | 0.00 | 0.00 | 1.958 | 0.000 | 0.00 | 10.5 |
| 6.0 | 3.98 | 3.98 | 3.98 | -0.05 | 0.07 | 0.30 | 0.00 | 0.00 | 0.00 | 0.00 | 0.00 | 0.00 | 1.996 | 0.000 | 0.00 | 11.0 |
| 6.1 | 4.17 | 4.16 | 4.17 | -0.07 | 0.08 | 0.33 | 0.00 | 0.00 | 0.00 | 0.00 | 0.00 | 0.00 | 2.042 | 0.000 | 0.00 | 11.7 |
| 6.2 | 4.42 | 4.42 | 4.45 | -0.10 | 0.12 | 0.37 | 0.00 | 0.00 | 0.00 | 0.00 | 0.00 | 0.00 | 2.105 | 0.000 | 0.01 | 12.6 |
| 6.3 | 4.77 | 4.75 | 4.86 | -0.14 | 0.16 | 0.45 | 0.11 | 0.18 | 0.22 | -0.06 | 0.07 | 0.03 | 2.190 | 0.039 | 2.46 | 13.9 |
| 6.4 | 5.17 | 5.03 | 5.16 | -0.11 | 0.14 | 0.50 | 0.25 | 0.41 | 0.57 | -0.12 | 0.17 | 0.09 | 2.265 | 0.090 | 5.86 | 15.0 |
| 6.5 | 5.64 | 5.28 | 5.41 | -0.10 | -0.07 | 0.56 | 0.70 | 0.42 | 0.49 | -0.11 | 0.17 | 0.04 | 2.336 | 0.115 | 7.57 | 16.1 |
| 6.6 | 6.30 | 6.32 | 5.91 | -0.12 | 0.19 | 0.73 | 1.53 | 1.17 | 2.31 | -0.22 | 0.09 | 0.22 | 2.508 | 0.333 | 22.28 | 19.2 |
| 6.7 | 6.42 | 5.90 | 5.33 | -0.19 | 0.09 | 0.74 | 2.03 | 2.28 | 2.26 | -0.30 | 0.10 | 0.32 | 2.466 | 0.444 | 30.16 | 19.1 |
| 6.8 | 6.11 | 5.18 | 4.95 | 0.16 | 0.13 | 0.97 | 3.48 | 2.84 | 2.61 | -0.15 | 0.16 | 0.47 | 2.407 | 0.618 | 42.60 | 19.5 |
| 6.9 | 5.94 | 5.70 | 5.85 | -0.17 | -0.02 | 1.24 | 4.05 | 3.14 | 3.21 | -0.27 | 0.30 | 1.11 | 2.511 | 0.691 | 48.31 | 21.3 |
| 7.0 | 5.12 | 4.64 | 4.23 | -0.07 | -0.21 | 0.59 | 5.69 | 4.14 | 4.67 | -0.68 | 0.05 | 1.95 | 2.385 | 1.013 | 71.91 | 23.1 |
| 7.1 | 2.58 | 3.72 | 3.26 | 0.59 | 0.15 | -0.59 | 5.13 | 3.74 | 3.68 | -0.35 | -0.10 | 1.03 | 2.055 | 1.018 | 73.22 | 21.4 |
| 7.2 | 2.47 | 3.59 | 3.21 | 0.56 | 0.23 | -0.24 | 4.41 | 3.93 | 3.93 | 0.06 | 0.28 | 0.86 | 2.027 | 1.009 | 73.61 | 20.7 |
| 7.3 | 1.38 | 2.72 | 2.02 | 0.30 | -0.28 | -0.46 | 4.01 | 3.68 | 3.65 | 0.10 | 0.47 | 0.63 | 1.780 | 1.061 | 78.53 | 20.0 |
| 7.4 | 1.52 | 2.51 | 1.83 | 0.31 | -0.11 | -0.32 | 3.52 | 3.55 | 3.76 | 0.14 | 0.04 | 0.63 | 1.740 | 1.037 | 77.77 | 19.1 |
| 7.5 | 0.98 | 2.00 | 1.47 | 0.09 | -0.04 | -0.24 | 3.15 | 2.89 | 2.68 | 0.16 | 0.20 | 0.85 | 1.540 | 0.944 | 71.74 | 16.3 |
| 7.6 | 1.31 | 3.16 | 2.20 | 0.27 | -0.16 | -0.26 | 3.01 | 3.58 | 2.43 | 0.06 | 0.19 | 0.70 | 1.727 | 0.870 | 66.99 | 16.1 |
| 7.7 | 1.19 | 1.92 | 1.99 | 0.20 | 0.09 | -0.44 | 2.20 | 2.47 | 2.01 | 0.16 | 0.22 | 0.59 | 1.500 | 0.742 | 57.90 | 12.4 |
| 7.8 | 0.64 | 1.91 | 1.40 | 0.25 | -0.54 | -0.75 | 2.07 | 2.83 | 2.04 | 0.20 | 0.18 | 0.48 | 1.410 | 0.820 | 64.80 | 14.5 |
| 7.9 | 1.19 | 2.45 | 2.10 | 0.04 | -0.22 | -0.43 | 1.27 | 2.28 | 1.40 | 0.20 | 0.09 | 0.28 | 1.490 | 0.554 | 44.37 | 8.7 |
| 8.0 | 1.56 | 1.89 | 2.38 | 0.00 | -0.16 | -0.33 | 1.38 | 2.49 | 1.64 | 0.32 | 0.12 | 0.36 | 1.520 | 0.604 | 49.00 | 9.8 |
| 8.1 | 1.97 | 2.69 | 2.86 | 0.03 | -0.39 | -0.46 | 1.22 | 2.16 | 1.48 | 0.14 | 0.11 | 0.33 | 1.657 | 0.488 | 40.08 | 9.5 |
| 8.2 | 2.11 | 2.02 | 2.25 | -0.16 | -0.27 | -0.35 | 1.73 | 3.36 | 2.11 | 0.44 | -0.01 | 0.49 | 1.633 | 0.734 | 61.02 | 12.8 |
| 8.3 | 2.35 | 2.33 | 3.28 | -0.23 | -0.36 | -0.53 | 1.46 | 2.29 | 1.88 | 0.14 | -0.03 | 0.47 | 1.718 | 0.546 | 45.95 | 11.2 |
| 8.4 | 2.19 | 1.91 | 2.60 | -0.17 | -0.24 | -0.56 | 1.81 | 2.39 | 2.10 | 0.12 | -0.18 | 0.47 | 1.628 | 0.645 | 54.92 | 11.7 |
| 8.5 | 1.96 | 1.85 | 2.57 | -0.15 | 0.02 | -0.97 | 1.67 | 2.50 | 2.33 | 0.16 | -0.14 | 0.47 | 1.607 | 0.675 | 58.15 | 12.5 |
| 8.6 | 2.31 | 2.10 | 2.47 | -0.33 | -0.12 | -1.11 | 1.69 | 2.61 | 2.31 | 0.03 | 0.12 | -0.01 | 1.655 | 0.667 | 58.10 | 12.8 |
| 8.7 | 2.56 | 1.94 | 2.65 | -0.15 | -0.24 | -0.72 | 1.75 | 2.23 | 2.13 | -0.06 | 0.01 | -0.29 | 1.661 | 0.613 | 54.08 | 11.3 |
| 8.8 | 2.33 | 1.44 | 2.19 | -0.11 | -0.24 | -0.66 | 2.07 | 2.94 | 2.63 | -0.29 | -0.01 | -0.13 | 1.615 | 0.788 | 70.28 | 14.0 |
| 8.9 | 2.70 | 1.97 | 2.76 | 0.02 | -0.29 | -0.52 | 2.36 | 2.42 | 2.47 | -0.12 | -0.13 | -0.45 | 1.724 | 0.702 | 63.29 | 12.9 |
| 9.0 | 2.05 | 1.59 | 2.05 | -0.04 | -0.20 | -0.27 | 2.64 | 2.54 | 2.61 | -0.08 | -0.23 | -0.13 | 1.599 | 0.812 | 74.08 | 13.8 |
| 9.1 | 1.78 | 1.60 | 2.35 | -0.05 | -0.22 | -0.40 | 2.30 | 2.22 | 2.12 | -0.12 | -0.15 | -0.01 | 1.554 | 0.712 | 65.67 | 11.9 |
| 9.2 | 1.82 | 1.60 | 2.29 | 0.03 | -0.12 | -0.47 | 2.25 | 2.35 | 2.76 | -0.01 | -0.31 | -0.24 | 1.583 | 0.775 | 72.30 | 13.0 |
| 9.3 | 1.94 | 1.70 | 2.40 | -0.09 | -0.09 | -0.37 | 2.30 | 2.48 | 2.44 | -0.02 | -0.32 | -0.23 | 1.604 | 0.750 | 70.70 | 12.7 |
| 9.4 | 1.78 | 1.52 | 2.48 | -0.11 | -0.09 | -0.32 | 2.52 | 2.24 | 2.87 | -0.20 | -0.13 | -0.12 | 1.600 | 0.795 | 75.79 | 13.6 |
| 9.5 | 1.62 | 1.86 | 2.66 | 0.10 | 0.12 | -0.70 | 2.41 | 2.37 | 3.18 | -0.25 | -0.34 | -0.29 | 1.643 | 0.808 | 77.77 | 14.2 |
| 9.6 | 1.59 | 1.68 | 1.94 | 0.17 | 0.18 | -0.45 | 2.20 | 2.46 | 3.38 | -0.11 | -0.02 | -0.58 | 1.569 | 0.854 | 83.12 | 14.3 |
| 9.7 | 1.37 | 1.21 | 1.18 | 0.20 | -0.07 | -0.02 | 2.37 | 2.72 | 3.48 | -0.14 | -0.01 | -0.70 | 1.477 | 0.965 | 94.90 | 16.2 |
| 9.8 | 1.39 | 1.02 | 1.18 | 0.17 | -0.18 | 0.15 | 2.34 | 2.61 | 3.27 | 0.00 | -0.17 | -0.57 | 1.447 | 0.946 | 94.01 | 15.8 |
| 9.9 | 1.20 | 1.03 | 1.07 | 0.31 | -0.09 | 0.24 | 2.12 | 2.15 | 2.86 | 0.01 | -0.24 | -0.14 | 1.364 | 0.872 | 87.47 | 14.2 |
| 10.0 | 1.17 | 1.17 | 0.75 | 0.21 | 0.05 | 0.11 | 2.17 | 2.14 | 2.92 | 0.11 | -0.26 | -0.09 | 1.351 | 0.893 | 90.46 | 14.6 |
| 10.1 | 1.16 | 1.08 | 0.77 | 0.18 | 0.06 | -0.01 | 2.15 | 2.23 | 2.62 | 0.21 | -0.23 | -0.10 | 1.331 | 0.877 | 89.73 | 14.2 |
| 10.2 | 1.02 | 0.92 | 0.76 | 0.02 | 0.18 | 0.08 | 2.06 | 2.09 | 2.57 | 0.14 | -0.19 | -0.12 | 1.287 | 0.870 | 89.99 | 14.0 |
| 10.3 | 1.10 | 1.03 | 0.71 | 0.11 | 0.07 | 0.01 | 1.91 | 1.98 | 2.54 | 0.08 | -0.14 | 0.01 | 1.283 | 0.836 | 87.29 | 13.2 |
| 10.4 | 0.96 | 0.98 | 0.48 | 0.07 | 0.18 | -0.07 | 1.95 | 2.00 | 2.52 | 0.17 | -0.22 | -0.09 | 1.247 | 0.865 | 91.14 | 14.0 |
| 10.5 | 0.93 | 0.93 | 0.31 | 0.01 | 0.25 | -0.05 | 1.84 | 1.95 | 2.05 | 0.18 | -0.07 | -0.10 | 1.183 | 0.822 | 87.50 | 13.4 |
| 10.6 | 0.93 | 0.89 | 0.60 | -0.05 | 0.19 | 0.07 | 1.64 | 1.95 | 1.87 | 0.09 | 0.01 | -0.05 | 1.182 | 0.770 | 82.71 | 11.8 |
| 10.7 | 1.05 | 0.95 | 0.68 | 0.00 | 0.14 | -0.05 | 1.68 | 1.87 | 1.95 | 0.12 | -0.03 | 0.04 | 1.212 | 0.758 | 82.17 | 11.5 |
| 10.8 | 1.04 | 0.86 | 0.53 | 0.04 | 0.16 | -0.06 | 1.65 | 1.90 | 1.95 | 0.09 | -0.01 | -0.03 | 1.187 | 0.772 | 84.47 | 11.9 |
| 10.9 | 0.97 | 0.76 | 0.50 | -0.01 | 0.12 | -0.08 | 1.67 | 1.77 | 1.74 | 0.16 | 0.01 | -0.01 | 1.146 | 0.754 | 83.29 | 11.6 |
| 11.0 | 1.00 | 0.79 | 0.58 | -0.10 | 0.11 | -0.07 | 1.62 | 1.87 | 1.80 | 0.15 | 0.09 | -0.03 | 1.167 | 0.755 | 84.20 | 11.5 |
| 11.1 | 0.94 | 0.79 | 0.61 | -0.10 | 0.06 | -0.05 | 1.68 | 1.74 | 1.80 | 0.10 | 0.12 | -0.04 | 1.160 | 0.751 | 84.44 | 11.3 |
| 11.2 | 0.99 | 0.78 | 0.58 | -0.11 | 0.03 | -0.11 | 1.58 | 1.71 | 1.66 | 0.06 | 0.03 | 0.00 | 1.142 | 0.722 | 81.98 | 10.8 |
| 11.3 | 0.97 | 0.69 | 0.45 | -0.13 | 0.02 | -0.11 | 1.60 | 1.64 | 1.62 | 0.05 | 0.04 | 0.00 | 1.111 | 0.729 | 83.49 | 11.2 |
| 11.4 | 0.81 | 0.71 | 0.38 | -0.14 | 0.00 | -0.15 | 1.71 | 1.53 | 1.49 | -0.07 | 0.00 | -0.04 | 1.080 | 0.730 | 84.32 | 11.5 |
| 11.5 | 0.64 | 0.67 | 0.50 | 0.00 | 0.03 | -0.12 | 1.47 | 1.61 | 1.40 | -0.05 | 0.03 | -0.09 | 1.053 | 0.710 | 82.79 | 10.9 |
| 11.6 | 0.78 | 0.59 | 0.54 | -0.05 | -0.01 | -0.12 | 1.36 | 1.51 | 1.40 | 0.02 | 0.04 | -0.09 | 1.047 | 0.679 | 79.89 | 10.1 |
| 11.7 | 0.88 | 0.70 | 0.56 | -0.06 | -0.01 | -0.12 | 1.37 | 1.37 | 1.30 | -0.02 | 0.00 | -0.11 | 1.058 | 0.636 | 75.46 | 9.0 |
| 11.8 | 0.79 | 0.68 | 0.56 | -0.02 | 0.02 | -0.06 | 1.29 | 1.39 | 1.27 | -0.06 | -0.01 | -0.14 | 1.039 | 0.634 | 75.83 | 8.9 |
| 11.9 | 0.82 | 0.65 | 0.65 | -0.01 | 0.03 | -0.07 | 1.34 | 1.35 | 1.29 | 0.02 | -0.03 | -0.15 | 1.052 | 0.632 | 76.26 | 8.8 |
| 12.0 | 0.74 | 0.58 | 0.62 | -0.01 | 0.08 | -0.02 | 1.32 | 1.24 | 1.31 | -0.01 | -0.01 | -0.09 | 1.022 | 0.631 | 76.74 | 9.0 |
| 12.1 | 0.78 | 0.72 | 0.54 | -0.02 | 0.06 | -0.08 | 1.13 | 1.15 | 1.16 | -0.06 | 0.08 | -0.14 | 1.004 | 0.571 | 69.98 | 7.6 |
| 12.2 | 0.81 | 0.67 | 0.51 | 0.02 | -0.03 | 0.04 | 1.09 | 1.09 | 1.11 | -0.02 | 0.06 | -0.13 | 0.988 | 0.556 | 68.76 | 7.4 |
| 12.3 | 0.83 | 0.72 | 0.58 | 0.02 | -0.04 | 0.02 | 1.12 | 1.11 | 1.01 | -0.02 | 0.02 | -0.10 | 0.999 | 0.540 | 67.33 | 6.9 |
| 12.4 | 0.80 | 0.75 | 0.67 | 0.04 | -0.03 | 0.03 | 1.04 | 1.12 | 1.05 | 0.01 | 0.04 | -0.05 | 1.009 | 0.531 | 66.75 | 6.6 |
| 12.5 | 0.82 | 0.73 | 0.61 | 0.01 | -0.05 | 0.00 | 0.95 | 1.01 | 0.90 | 0.02 | -0.02 | -0.06 | 0.979 | 0.487 | 61.66 | 5.8 |
| 12.6 | 0.89 | 0.83 | 0.77 | 0.05 | 0.00 | -0.04 | 0.88 | 0.98 | 0.87 | 0.06 | -0.06 | -0.03 | 1.016 | 0.448 | 57.19 | 4.7 |
| 12.7 | 1.01 | 0.75 | 0.76 | -0.04 | -0.01 | -0.06 | 0.82 | 0.97 | 0.89 | 0.10 | -0.04 | -0.08 | 1.018 | 0.440 | 56.65 | 4.7 |
| 12.8 | 1.09 | 0.87 | 0.82 | -0.11 | 0.00 | -0.03 | 0.89 | 0.91 | 0.81 | 0.04 | -0.03 | -0.07 | 1.048 | 0.416 | 54.03 | 4.2 |
| 12.9 | 1.11 | 0.86 | 0.78 | -0.04 | 0.00 | -0.05 | 0.97 | 0.94 | 0.78 | -0.04 | -0.02 | -0.10 | 1.049 | 0.428 | 56.02 | 4.4 |
| 13.0 | 1.09 | 0.87 | 1.06 | -0.02 | -0.01 | 0.01 | 0.97 | 0.90 | 0.82 | 0.01 | -0.06 | -0.10 | 1.084 | 0.413 | 54.43 | 4.0 |
| 13.1 | 1.06 | 0.88 | 0.79 | -0.03 | 0.04 | 0.00 | 0.94 | 0.81 | 0.87 | 0.04 | -0.06 | -0.05 | 1.042 | 0.419 | 55.57 | 4.1 |
| 13.2 | 1.14 | 1.03 | 0.95 | -0.09 | 0.04 | -0.02 | 0.95 | 0.86 | 0.80 | -0.02 | -0.02 | -0.08 | 1.094 | 0.398 | 53.24 | 3.7 |
| 13.3 | 1.03 | 0.92 | 0.98 | -0.02 | 0.00 | 0.02 | 0.97 | 0.88 | 0.85 | -0.02 | -0.06 | -0.09 | 1.074 | 0.418 | 56.39 | 4.1 |
| 13.4 | 1.10 | 0.97 | 0.92 | -0.03 | 0.07 | -0.01 | 0.86 | 0.77 | 0.73 | -0.04 | -0.02 | -0.06 | 1.064 | 0.369 | 50.13 | 3.2 |
| 13.5 | 1.13 | 1.02 | 1.03 | -0.01 | 0.04 | -0.01 | 0.87 | 0.78 | 0.77 | -0.04 | 0.01 | -0.10 | 1.094 | 0.369 | 50.46 | 3.2 |
| 13.6 | 1.15 | 1.03 | 0.95 | -0.01 | 0.02 | 0.04 | 0.89 | 0.82 | 0.78 | 0.01 | -0.05 | -0.14 | 1.090 | 0.381 | 52.57 | 3.5 |
| 13.7 | 1.18 | 1.05 | 1.10 | -0.05 | 0.06 | 0.10 | 0.77 | 0.70 | 0.66 | -0.03 | -0.02 | -0.05 | 1.102 | 0.322 | 44.68 | 2.6 |
| 13.8 | 1.27 | 1.12 | 1.15 | -0.03 | 0.08 | 0.08 | 0.91 | 0.72 | 0.73 | -0.09 | -0.03 | 0.02 | 1.139 | 0.345 | 48.27 | 3.0 |
| 13.9 | 1.18 | 1.15 | 1.14 | 0.06 | 0.08 | 0.00 | 0.88 | 0.73 | 0.70 | -0.06 | 0.03 | 0.02 | 1.129 | 0.342 | 48.11 | 2.9 |
| 14.0 | 1.26 | 1.25 | 1.22 | 0.04 | 0.03 | 0.01 | 0.87 | 0.72 | 0.63 | -0.02 | 0.04 | -0.04 | 1.159 | 0.319 | 45.32 | 2.7 |
| 14.1 | 1.27 | 1.25 | 1.37 | 0.06 | 0.08 | 0.01 | 0.82 | 0.74 | 0.78 | -0.02 | 0.01 | 0.03 | 1.186 | 0.329 | 47.03 | 3.0 |
| 14.2 | 1.27 | 1.25 | 1.24 | -0.02 | 0.04 | -0.02 | 0.86 | 0.77 | 0.82 | 0.01 | 0.07 | 0.00 | 1.173 | 0.348 | 50.11 | 3.1 |
| 14.3 | 1.47 | 1.40 | 1.43 | 0.00 | 0.05 | -0.04 | 0.86 | 0.71 | 0.77 | -0.01 | 0.04 | -0.03 | 1.237 | 0.316 | 45.78 | 3.1 |
| 14.4 | 1.23 | 1.34 | 1.36 | 0.10 | -0.02 | 0.00 | 0.89 | 0.85 | 0.85 | -0.04 | 0.04 | -0.04 | 1.201 | 0.360 | 52.54 | 3.5 |
| 14.5 | 1.41 | 1.38 | 1.47 | 0.05 | 0.01 | -0.01 | 0.95 | 0.84 | 0.94 | 0.03 | 0.01 | 0.02 | 1.247 | 0.365 | 53.65 | 3.7 |
| 14.6 | 1.29 | 1.42 | 1.36 | 0.09 | 0.02 | -0.12 | 0.94 | 0.86 | 1.08 | 0.02 | 0.02 | -0.04 | 1.229 | 0.391 | 57.80 | 4.0 |
| 14.7 | 1.38 | 1.42 | 1.31 | 0.07 | 0.03 | -0.01 | 1.07 | 1.01 | 1.17 | 0.12 | 0.06 | -0.08 | 1.249 | 0.433 | 64.47 | 4.8 |
| 14.8 | 1.35 | 1.39 | 1.26 | 0.01 | 0.00 | -0.06 | 1.04 | 1.00 | 1.05 | 0.07 | 0.08 | -0.05 | 1.227 | 0.419 | 62.82 | 4.4 |
| 14.9 | 1.27 | 1.36 | 1.27 | -0.04 | -0.04 | -0.03 | 1.17 | 1.01 | 1.16 | 0.10 | 0.04 | -0.12 | 1.226 | 0.454 | 68.63 | 5.0 |
| 15.0 | 1.29 | 1.41 | 1.13 | -0.01 | -0.05 | 0.01 | 1.05 | 1.01 | 1.21 | 0.06 | 0.06 | -0.09 | 1.216 | 0.450 | 68.36 | 5.0 |
| 15.1 | 1.27 | 1.37 | 1.03 | -0.05 | -0.07 | -0.02 | 1.01 | 1.01 | 1.04 | 0.06 | -0.03 | -0.06 | 1.186 | 0.429 | 65.68 | 4.5 |
| 15.2 | 1.34 | 1.45 | 1.13 | -0.06 | -0.03 | -0.01 | 1.11 | 1.11 | 1.05 | 0.07 | 0.01 | -0.13 | 1.227 | 0.444 | 68.46 | 4.9 |
| 15.3 | 1.28 | 1.39 | 1.08 | -0.05 | -0.05 | 0.06 | 0.98 | 1.08 | 0.93 | 0.05 | -0.07 | -0.11 | 1.194 | 0.418 | 64.82 | 4.3 |
| 15.4 | 1.28 | 1.35 | 1.16 | -0.04 | 0.00 | 0.06 | 1.12 | 1.24 | 0.96 | 0.05 | -0.06 | -0.04 | 1.213 | 0.455 | 71.08 | 5.0 |
| 15.5 | 1.31 | 1.33 | 1.14 | -0.07 | 0.04 | 0.02 | 1.10 | 1.20 | 1.05 | 0.02 | -0.03 | -0.07 | 1.214 | 0.460 | 72.28 | 5.1 |
| 15.6 | 1.34 | 1.28 | 1.12 | -0.07 | -0.02 | 0.06 | 1.16 | 1.36 | 0.95 | 0.03 | -0.04 | -0.04 | 1.214 | 0.477 | 75.44 | 5.4 |
| 15.7 | 1.25 | 1.18 | 1.15 | -0.08 | 0.05 | 0.04 | 1.13 | 1.12 | 0.91 | 0.05 | -0.05 | -0.06 | 1.181 | 0.445 | 70.80 | 4.7 |
| 15.8 | 1.21 | 1.23 | 1.23 | -0.14 | 0.03 | 0.04 | 1.21 | 1.26 | 0.95 | 0.02 | 0.00 | -0.05 | 1.203 | 0.473 | 75.80 | 5.3 |
| 15.9 | 1.16 | 1.11 | 1.15 | -0.12 | 0.04 | 0.03 | 1.12 | 1.15 | 0.90 | -0.04 | 0.00 | -0.04 | 1.161 | 0.455 | 73.29 | 4.8 |
| 16.0 | 1.16 | 1.15 | 1.23 | -0.08 | 0.00 | 0.03 | 1.18 | 1.17 | 0.94 | -0.05 | 0.05 | -0.06 | 1.182 | 0.465 | 75.39 | 5.1 |
| 16.1 | 1.13 | 1.17 | 1.25 | -0.08 | -0.01 | 0.03 | 1.07 | 1.11 | 0.96 | -0.04 | -0.02 | -0.05 | 1.175 | 0.446 | 72.86 | 4.7 |
| 16.5 | 1.27 | 1.19 | 1.27 | -0.04 | 0.05 | 0.07 | 1.07 | 1.19 | 0.99 | -0.07 | -0.01 | -0.06 | 1.202 | 0.450 | 75.33 | 4.9 |
| 17.0 | 1.18 | 1.09 | 1.26 | 0.04 | 0.03 | 0.03 | 1.13 | 1.14 | 1.20 | -0.08 | 0.06 | -0.04 | 1.189 | 0.487 | 83.88 | 5.4 |
| 17.5 | 1.11 | 1.19 | 1.11 | 0.03 | 0.00 | 0.11 | 1.16 | 1.15 | 1.16 | -0.03 | 0.03 | -0.07 | 1.174 | 0.492 | 87.31 | 5.6 |
| 18.0 | 1.10 | 0.99 | 1.08 | 0.02 | 0.01 | 0.11 | 1.16 | 1.20 | 1.17 | 0.00 | 0.03 | 0.06 | 1.148 | 0.513 | 93.58 | 5.9 |
| 18.5 | 1.02 | 0.92 | 0.98 | 0.01 | -0.02 | 0.01 | 1.20 | 1.17 | 1.24 | 0.04 | 0.08 | 0.07 | 1.123 | 0.536 | 100.47 | 6.3 |
| 19.0 | 0.96 | 0.92 | 0.93 | 0.04 | 0.01 | 0.05 | 1.23 | 1.19 | 1.17 | -0.01 | 0.00 | 0.06 | 1.107 | 0.540 | 103.89 | 6.4 |
| 19.5 | 0.85 | 0.77 | 0.76 | 0.02 | -0.01 | 0.01 | 1.19 | 1.13 | 1.12 | 0.06 | 0.00 | 0.05 | 1.046 | 0.549 | 108.48 | 6.8 |
| 20.0 | 0.86 | 0.83 | 0.87 | 0.00 | -0.03 | -0.01 | 1.12 | 1.08 | 1.10 | 0.05 | -0.02 | 0.03 | 1.059 | 0.519 | 105.16 | 6.1 |
| 20.5 | 0.71 | 0.77 | 0.72 | -0.07 | 0.00 | 0.01 | 1.11 | 1.17 | 1.13 | 0.01 | 0.01 | 0.03 | 1.022 | 0.556 | 115.60 | 7.1 |
| 21.0 | 0.68 | 0.67 | 0.63 | -0.01 | -0.01 | -0.02 | 1.12 | 1.13 | 1.08 | -0.01 | 0.00 | 0.02 | 0.989 | 0.562 | 119.66 | 7.4 |
| 21.5 | 0.55 | 0.61 | 0.56 | 0.01 | -0.01 | 0.03 | 1.04 | 1.06 | 0.98 | 0.00 | 0.02 | 0.03 | 0.937 | 0.549 | 119.65 | 7.6 |
| 22.0 | 0.58 | 0.49 | 0.51 | -0.01 | -0.02 | -0.03 | 1.01 | 1.01 | 0.88 | 0.02 | 0.00 | 0.07 | 0.903 | 0.537 | 119.67 | 7.6 |
| 22.5 | 0.50 | 0.51 | 0.55 | -0.01 | -0.03 | -0.03 | 0.92 | 0.85 | 0.85 | 0.00 | -0.01 | 0.03 | 0.876 | 0.498 | 113.50 | 7.0 |
| 23.0 | 0.50 | 0.50 | 0.59 | -0.02 | 0.02 | -0.01 | 0.87 | 0.82 | 0.80 | -0.02 | -0.04 | 0.04 | 0.869 | 0.476 | 110.92 | 6.6 |
| 23.5 | 0.46 | 0.47 | 0.54 | 0.00 | -0.02 | -0.02 | 0.76 | 0.80 | 0.82 | -0.02 | -0.03 | 0.02 | 0.844 | 0.469 | 111.82 | 6.8 |
| 24.0 | 0.47 | 0.48 | 0.53 | -0.01 | 0.04 | -0.05 | 0.69 | 0.70 | 0.78 | 0.00 | -0.02 | 0.03 | 0.826 | 0.437 | 106.42 | 6.3 |
| 24.5 | 0.55 | 0.50 | 0.53 | -0.02 | 0.01 | -0.02 | 0.66 | 0.64 | 0.71 | 0.00 | 0.01 | 0.02 | 0.830 | 0.403 | 100.12 | 5.5 |
| 25.0 | 0.53 | 0.53 | 0.51 | -0.01 | 0.00 | -0.04 | 0.70 | 0.66 | 0.70 | -0.01 | -0.02 | -0.03 | 0.832 | 0.413 | 104.58 | 5.7 |

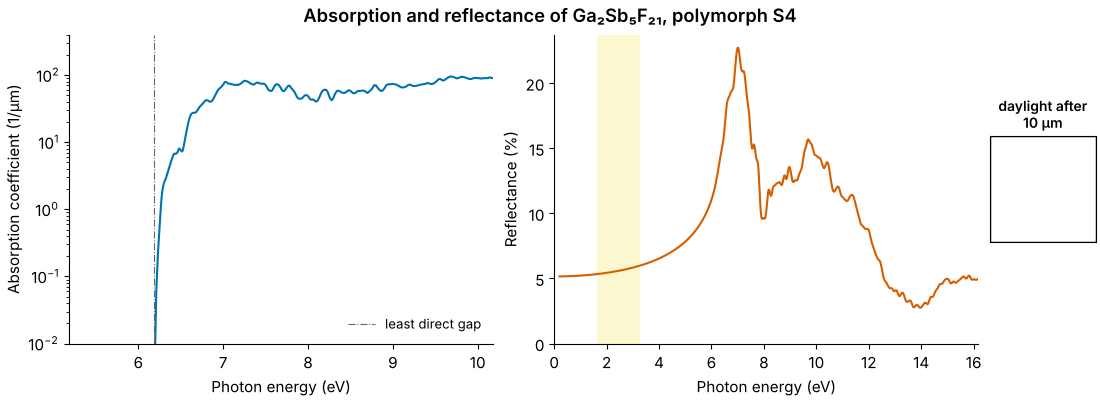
The absorption coefficient of the mean permittivity (left), and the reflectance face on as a mean over polarisations, smoothed by 0.05 eV (middle), moved up by 0.91 eV to HSE06's gap. Yellow marks the visible range. The square is the colour of daylight after 10 µm of the crystal, with no loss to reflection.

Daylight that has passed 10 µm of the crystal has the CIELAB coordinates L* 100, a* 0, b* 0, which is colourless. With no shift it has L* 100, a* 0, b* 0, which is colourless. Daylight and the eye are the CIE's standards, D65 and the observer of 1931.

These are the most prominent peaks of the mean ε₂ between bands below 16 eV, after smoothing by 0.1 eV. The shares are those of the transitions within 0.25 eV of each, by the shells on which they start and end.

| Energy (eV) | ε₂ | Largest shares |
| --- | --- | --- |
| 7.06 | 4.29 | F p → Sb p 33%, Sb s → Sb p 15% and F p → F p 12% |
| 9.64 | 2.77 | F p → Sb p 42%, F p → F p 19% and F p → Ga s 10% |


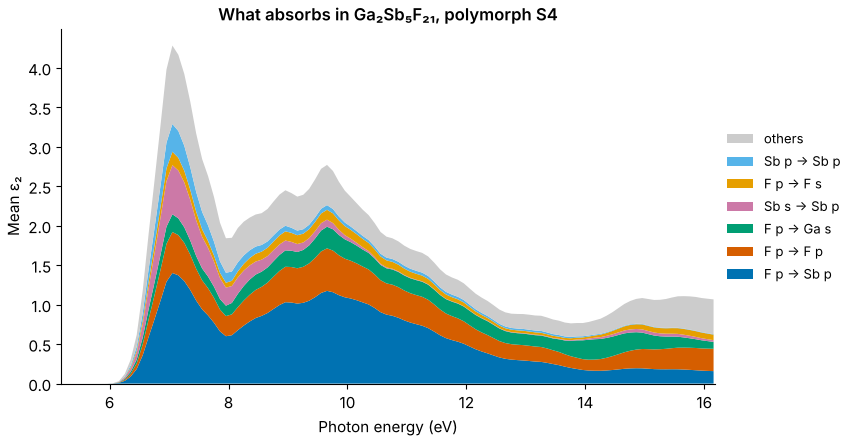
The mean ε₂, moved up by 0.91 eV to HSE06's gap, smoothed by 0.1 eV and split by the shells on which its transitions start and end. The shares are those at the coarser mesh's points, by the states' weights in the atoms' spheres.

#### Energy loss and films

A fast electron loses energy in proportion to −Im(1/ε), which peaks at a plasmon, where ε₁ passes through zero. A peak at which ε₁ stays far from zero comes from transitions between bands, and the main plasmon can lie above the range shown. Local fields, which are left out, move such peaks, and transitions above 30 eV count here only by their static part. The curve is highest near the end of its range, and isn't reliable there, since local fields can damp such a rise strongly and the calculated bands are running out.

A free-standing film of thickness d passes the share |(1 − r²) e^(iδ) / (1 − r² e^(2iδ))|² of the light, with r = (√ε − 1)/(√ε + 1) and δ = 2π √ε d/λ. The table gives it in %, for the mean permittivity.

| Wavelength (nm) | 50 nm | 200 nm | 1000 nm |
| --- | --- | --- | --- |
| 193 | 54.9 | 18.4 | 0.1 |
| 248 | 81.8 | 94.2 | 78.5 |
| 355 | 78.4 | 95.7 | 82.3 |
| 405 | 80.5 | 81.3 | 97.7 |
| 486 | 84.0 | 84.0 | 84.5 |
| 589 | 87.7 | 98.0 | 80.5 |
| 656 | 89.5 | 99.9 | 97.5 |
| 1064 | 95.4 | 82.5 | 100.0 |
| 1550 | 97.7 | 82.4 | 99.4 |
| 2500 | 99.1 | 89.4 | 88.5 |

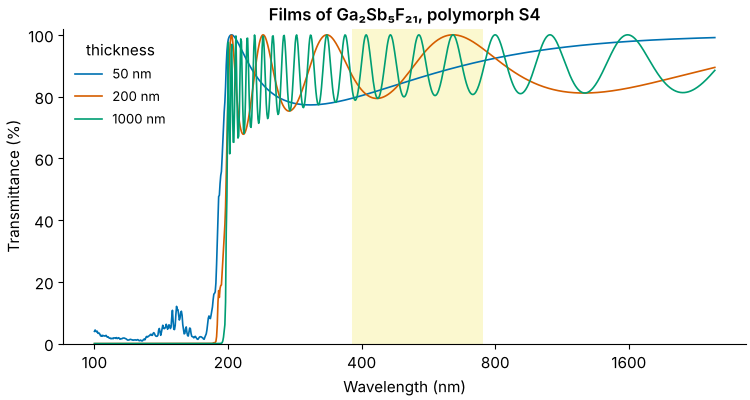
The transmittance of free-standing films of fine grains, with their interference fringes, moved up by 0.91 eV to HSE06's gap. Yellow marks the visible range.

#### Refractive index

Under the gap the principal indices are the roots of the tensor's eigenvalues, and the birefringence is the greatest less the least. The lattice's part, which lowers the index in the infrared, is left out.

| Wavelength (nm) | Least | Middle | Greatest | Mean | Birefringence |
| --- | --- | --- | --- | --- | --- |
| 248 | 1.734 | 1.773 | 1.822 | 1.777 | 0.088 |
| 355 | 1.632 | 1.652 | 1.690 | 1.658 | 0.058 |
| 405 | 1.615 | 1.633 | 1.669 | 1.639 | 0.054 |
| 486 | 1.599 | 1.616 | 1.650 | 1.622 | 0.051 |
| 589 | 1.589 | 1.604 | 1.637 | 1.610 | 0.048 |
| 656 | 1.585 | 1.599 | 1.632 | 1.605 | 0.047 |
| 1064 | 1.575 | 1.588 | 1.620 | 1.594 | 0.045 |
| 1550 | 1.571 | 1.584 | 1.616 | 1.590 | 0.044 |
| 2500 | 1.570 | 1.582 | 1.614 | 1.589 | 0.044 |
| 5000 | 1.569 | 1.582 | 1.613 | 1.588 | 0.044 |

The Abbe number is (n₅₈₉ − 1)/(n₄₈₆ − n₆₅₆) = 0.6101/0.01632 = 37. Infrared phonons and excitons, which are missing, would both lower it.

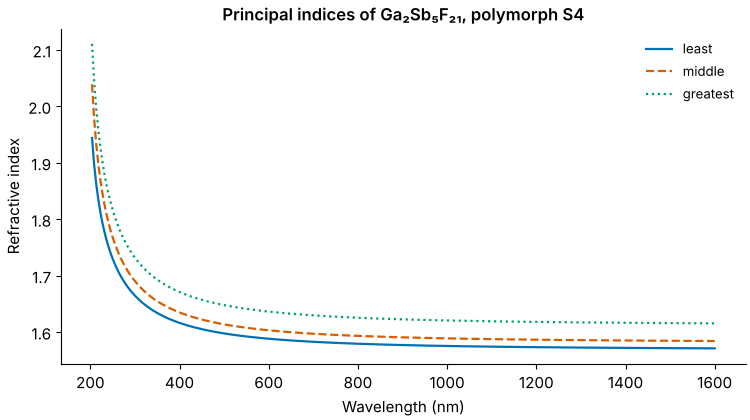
The three principal refractive indices where the crystal doesn't absorb by direct transitions, moved up by 0.91 eV to HSE06's gap. The lattice's part is left out.

Up to 4.64 eV the mean permittivity fits Sellmeier's form n² = 1.5771 + 0.9432 λ²/(λ² − 0.02466), with λ in µm, and misses by 3.0e-04 as a root mean square. From it come the group index, n − λ dn/dλ, and the dispersion of the group velocity, λ³/(2πc²) d²n/dλ². The lattice's part, which turns the dispersion negative in the infrared, is left out.

| Wavelength (nm) | Index | Group index | Dispersion (fs²/mm) |
| --- | --- | --- | --- |
| 355 | 1.658 | 1.830 | 418 |
| 405 | 1.639 | 1.759 | 312 |
| 486 | 1.622 | 1.698 | 223 |
| 589 | 1.610 | 1.658 | 165 |
| 656 | 1.605 | 1.643 | 142 |
| 1064 | 1.594 | 1.608 | 78 |
| 1550 | 1.591 | 1.597 | 52 |
| 2500 | 1.589 | 1.591 | 32 |

#### Excitons

The gap is indirect, so this is the exciton between the two band edges, and not the one that light makes directly. The band structure's run gave the edges' curvatures along x, y and z, as inverse masses in units of the free electron's: 0.220, 0.409, 0.199 for holes and 0.493, 1.134, 0.483 for electrons. Their means are 0.276 and 0.703, so the reduced mass is μ = 1/(0.276 + 0.703) = 1.021. With the electronic permittivity ε = 2.52, the hydrogen model binds an exciton by 13.606 eV × μ/ε² = 2188 meV, at a radius of 0.529 Å × ε/μ = 1.3 Å. That radius is under 8 Å, the least at which the model is trusted here, so the number only says that the exciton is tightly bound.

#### Error bars

Each value was found again from the coarser mesh's spectrum, and with the gap raised by its own error bar. Its error bar is the root of the sum of the two changes' squares. That covers the sampling of the Brillouin zone alone. The last column has each value with r²SCAN+rVV10's own gap, and so shows how much it hangs on the functional. Neither covers excitons, local fields or the lattice's motion.

|  | Finer mesh | Coarser mesh | Gap raised by its error bar | ± | With no shift |
| --- | --- | --- | --- | --- | --- |
| Mean electronic permittivity after the shift | 2.520 | 2.519 | 2.518 | 0.002 | 2.662 |
| Least principal permittivity | 2.460 | 2.460 | 2.459 | 0.002 | 2.591 |
| Greatest principal permittivity | 2.599 | 2.599 | 2.598 | 0.002 | 2.754 |
| Mean index at 589 nm | 1.6101 | 1.6098 | 1.6094 | 0.0007 | 1.6633 |
| Birefringence at 589 nm without local fields | 0.0482 | 0.0482 | 0.0481 | 0.0001 | 0.0566 |
| Abbe number | 37.4 | 37.4 | 37.5 | 0.1 | 28.2 |
| Energy at which absorption first reaches 1 per µm (eV) | 6.264 | 6.259 | 6.276 | 0.013 | 5.363 |
| Absorption 0.5 eV above the least direct gap (1/µm) | 28.06 | 27.76 | 28.13 | 0.31 | 24.02 |
| Absorption 1 eV above the least direct gap (1/µm) | 71.86 | 74.56 | 71.99 | 2.70 | 62.45 |
| Reflectance at 589 nm (%) | 5.46 | 5.46 | 5.46 | 0.01 | 6.20 |

The error bar of HSE06's gaps is the 0.0116 eV between its two meshes, and covers the mesh alone.

#### Limits

The least gap is 0.09 eV under the least direct one, and absorption between the two, which needs a phonon, is left out.

The shift rests on HSE06. Another hybrid can give another gap, which the error bars don't cover.

The exciton's radius is too small for the hydrogen model, so its binding is only a rough size.

Local fields differ between the axes, so they can change the birefringence by far more than its error bar here. A self-consistent response to a field includes them, and this spectrum doesn't.



Further known sources of error: the limited number of empty bands.

## Carrier masses of Ga2Sb5F21 (S4)

The bands are VASP's, in r²SCAN, with a Hubbard U where the polymorph has one.

The values are those of state S4, which stands for the polymorph.

### The bands

The cell, in Å, is the one relaxed in r²SCAN+rVV10, with 28 atoms. Tensors below are in its Cartesian frame, directions in square brackets are the nearest short multiples of its vectors, within 8°, and k-points are fractions of its reciprocal vectors.

```
    4.7051    -0.0047    -0.0007
   -1.0568     8.9051     0.1020
   -2.1193    -1.4937     9.8689
```

The density was found in r²SCAN without spin–orbit coupling, in VASP, with plane waves to 500 eV on a 6×3×3 mesh. rVV10, which serves the forces, is left out.

VASP printed these iterations, with the energy, its change and the residuals:

```
       N       E                     dE             d eps       ncg     rms          rms(c)
DAV:   1    -0.288510165718E+03   -0.28851E+03   -0.55426E+00 14370   0.297E+01    0.209E+00
DAV:   2    -0.288510950704E+03   -0.78499E-03   -0.93692E-01 14990   0.118E+01    0.115E+00
DAV:   3    -0.288518607493E+03   -0.76568E-02   -0.18395E-01 15990   0.580E+00    0.103E+00
DAV:   4    -0.288523937554E+03   -0.53301E-02   -0.46163E-02 16250   0.197E+00    0.105E+00
DAV:   5    -0.288525510622E+03   -0.15731E-02   -0.16850E-02 16060   0.750E-01    0.120E+00
DAV:   6    -0.288525987448E+03   -0.47683E-03   -0.53333E-03 13400   0.102E+00    0.184E+00
DAV:   7    -0.288523009212E+03    0.29782E-02   -0.36005E-02 14810   0.312E+00    0.141E+00
DAV:   8    -0.288524225422E+03   -0.12162E-02   -0.93038E-03 15010   0.139E+00    0.388E-01
DAV:   9    -0.288524643982E+03   -0.41856E-03   -0.38412E-03 13720   0.309E-01    0.197E-01
DAV:  10    -0.288524845226E+03   -0.20124E-03   -0.75996E-04 11360   0.213E-01    0.164E-01
DAV:  11    -0.288524511937E+03    0.33329E-03   -0.36570E-04  9010   0.185E-01    0.181E-01
DAV:  12    -0.288524112364E+03    0.39957E-03   -0.75165E-04 11570   0.450E-01    0.292E-01
DAV:  13    -0.288524114575E+03   -0.22107E-05   -0.29791E-04  9380   0.205E-01    0.280E-01
DAV:  14    -0.288524183811E+03   -0.69236E-04   -0.99942E-05  7870   0.172E-01    0.252E-01
DAV:  15    -0.288524397021E+03   -0.21321E-03   -0.51181E-05  6780   0.138E-01    0.149E-01
DAV:  16    -0.288524495146E+03   -0.98124E-04   -0.55350E-05  7140   0.186E-01    0.112E-01
DAV:  17    -0.288524553459E+03   -0.58313E-04   -0.41187E-05  6890   0.109E-01    0.896E-02
DAV:  18    -0.288524610601E+03   -0.57142E-04   -0.45410E-05  7070   0.122E-01    0.609E-02
DAV:  19    -0.288524654154E+03   -0.43554E-04   -0.23649E-05  6720   0.927E-02    0.394E-02
DAV:  20    -0.288524679758E+03   -0.25604E-04   -0.20071E-05  6720   0.101E-01    0.291E-02
DAV:  21    -0.288524710302E+03   -0.30544E-04   -0.15858E-05  6540   0.789E-02    0.102E-02
DAV:  22    -0.288524739312E+03   -0.29009E-04   -0.14167E-05  6540   0.795E-02    0.643E-03
DAV:  23    -0.288524735635E+03    0.36762E-05   -0.11712E-05  6030   0.669E-02
   1 F= -.28852474E+03 E0= -.28852474E+03  d E =-.609260E-17
```

Transport needs the bands' slopes within a few kT of each edge, which a uniform mesh smooths over where a valley is narrow. So the levels were found on a 10×6×4 mesh, and its spacing was then halved, up to three times, wherever a band bends sharply near an edge. That gave 144 distinct k-points, 124 of them on the uniform mesh. 5 valence and 7 conduction bands come within 1.2 eV of the edges, and BoltzTraP2 fitted each by a Fourier series that reaches 98 Å in real space. The density, the levels and the fit took 19 minutes on 60 CPUs.

These are the levels in eV that VASP returned at those k-points, beginning with the nearest to either edge. V1 is the highest valence level and C1 the lowest conduction level.

| k | V3 | V2 | V1 | C1 | C2 | C3 |
| --- | --- | --- | --- | --- | --- | --- |
| (0.5, 0, 0.5) | −0.2958 | −0.1322 | 0.1346 | 5.4654 | 5.6435 | 5.8466 |
| (0.05, 0.5, 0.375) | −0.5417 | −0.2739 | 0.0347 | 5.3491 | 5.9505 | 6.2639 |
| (0, 0.5, 0.5) | −0.5781 | −0.2856 | 0.0435 | 5.3501 | 5.9188 | 6.2698 |
| (0.05, −0.417, 0.25) | −0.4485 | −0.2490 | 0.0011 | 5.3534 | 5.9888 | 6.2989 |
| (0.05, −0.417, 0.375) | −0.5116 | −0.2661 | 0.0280 | 5.3566 | 5.9383 | 6.2927 |
| (0, 0.417, −0.375) | −0.5076 | −0.2758 | 0.0303 | 5.3589 | 5.9226 | 6.2783 |
| (0, 0.5, 0.375) | −0.5315 | −0.2809 | 0.0345 | 5.3611 | 5.9427 | 6.2560 |
| (0.1, −0.417, 0.25) | −0.4502 | −0.2319 | −0.0015 | 5.3616 | 6.0023 | 6.2580 |
| (0.4, 0, 0.5) | −0.3001 | −0.1390 | 0.1190 | 5.4852 | 5.6931 | 5.8665 |
| (0.05, 0.5, 0.5) | −0.5720 | −0.2817 | 0.0426 | 5.3638 | 5.9195 | 6.2710 |
| (0.05, 0.5, 0.25) | −0.4605 | −0.2586 | 0.0099 | 5.3639 | 6.0078 | 6.2470 |
| (0.1, 0.5, 0.25) | −0.4628 | −0.2430 | 0.0093 | 5.3644 | 6.0099 | 6.2250 |
| (0.5, 0, 0.25) | −0.2351 | −0.1220 | 0.1168 | 5.4791 | 5.6202 | 5.8461 |
| (0.1, 0.5, 0.375) | −0.5380 | −0.2607 | 0.0331 | 5.3651 | 5.9561 | 6.2450 |
| (0.4, 0.167, 0.5) | −0.2835 | −0.1665 | 0.1162 | 5.5181 | 5.6910 | 5.8332 |
| (0.5, 0.167, 0.5) | −0.2654 | −0.1442 | 0.1154 | 5.4594 | 5.6702 | 5.8350 |
| (0, 0.417, 0.5) | −0.5420 | −0.2820 | 0.0427 | 5.3670 | 5.9134 | 6.2364 |
| (0.05, 0.417, 0.5) | −0.5441 | −0.2811 | 0.0446 | 5.3704 | 5.9064 | 6.2277 |
| (0.05, 0.417, 0.375) | −0.5327 | −0.2748 | 0.0399 | 5.3737 | 5.9482 | 6.1957 |
| (0.4, 0, 0.25) | −0.2566 | −0.1334 | 0.1050 | 5.5248 | 5.6296 | 5.8638 |
| (0.5, 0.167, −0.25) | −0.2023 | −0.1573 | 0.1030 | 5.4782 | 5.6349 | 5.8538 |
| (0.1, 0.417, 0.375) | −0.5311 | −0.2643 | 0.0414 | 5.3804 | 5.9411 | 6.1803 |
| (0, 0.333, −0.25) | −0.4123 | −0.2479 | −0.0049 | 5.3810 | 5.9344 | 6.2460 |
| (0.1, −0.417, 0.125) | −0.3860 | −0.2135 | −0.0353 | 5.3833 | 6.0438 | 6.2418 |
| (0.4, 0.167, −0.25) | −0.2172 | −0.1731 | 0.0979 | 5.5200 | 5.6838 | 5.8948 |
| (0.1, −0.333, 0.25) | −0.4200 | −0.2168 | −0.0110 | 5.3859 | 5.9709 | 6.2178 |
| (0.4, 0, −0.25) | −0.2362 | −0.1297 | 0.0953 | 5.5047 | 5.6906 | 5.8666 |
| (0.5, 0, 0) | −0.2112 | −0.1005 | 0.0934 | 5.4958 | 5.6039 | 5.8421 |
| (0.3, 0.167, 0.5) | −0.3137 | −0.1988 | 0.0925 | 5.6151 | 5.7384 | 5.8570 |
| (0.4, 0.167, 0.25) | −0.3011 | −0.1266 | 0.0922 | 5.5471 | 5.6540 | 5.8174 |
| (0, 0.5, 0.25) | −0.4457 | −0.2687 | 0.0089 | 5.3908 | 5.9992 | 6.2293 |
| (0.15, 0.5, 0.25) | −0.4504 | −0.2235 | 0.0075 | 5.3909 | 6.0037 | 6.1558 |
| (0.5, 0.167, 0.25) | −0.2702 | −0.1039 | 0.0871 | 5.4815 | 5.6599 | 5.8094 |
| (0.1, 0.417, 0.25) | −0.4690 | −0.2487 | 0.0197 | 5.3957 | 5.9897 | 6.1679 |
| (0.4, −0.167, 0.5) | −0.2780 | −0.1354 | 0.0845 | 5.4643 | 5.7239 | 5.9043 |
| (0.3, 0, 0.5) | −0.3046 | −0.1576 | 0.0814 | 5.5551 | 5.7982 | 5.8734 |
| (0.1, 0.5, 0.125) | −0.3907 | −0.2227 | −0.0252 | 5.4012 | 6.0461 | 6.2133 |
| (0.4, 0.333, 0.5) | −0.2761 | −0.1797 | 0.0800 | 5.5195 | 5.7305 | 5.8352 |
| (0.1, 0.5, 0.5) | −0.5540 | −0.2713 | 0.0402 | 5.4035 | 5.9202 | 6.2535 |
| (0.4, −0.167, 0.25) | −0.2114 | −0.1586 | 0.0760 | 5.5128 | 5.6600 | 5.8920 |
| (0.3, 0.167, 0.25) | −0.3458 | −0.1697 | 0.0758 | 5.6606 | 5.7079 | 5.7964 |
| (0.4, 0, 0) | −0.2177 | −0.1136 | 0.0758 | 5.5503 | 5.6279 | 5.8562 |
| (0.3, 0, 0.25) | −0.2870 | −0.1629 | 0.0734 | 5.6089 | 5.7319 | 5.8733 |
| (0.15, −0.417, 0.125) | −0.3771 | −0.1924 | −0.0390 | 5.4087 | 6.0306 | 6.1697 |
| (0.5, 0.333, 0.5) | −0.2522 | −0.1502 | 0.0698 | 5.4489 | 5.7234 | 5.8288 |
| (0.3, 0.333, 0.5) | −0.3429 | −0.2141 | 0.0694 | 5.6446 | 5.7199 | 5.8979 |
| (0.5, 0.167, 0) | −0.2233 | −0.0954 | 0.0689 | 5.5051 | 5.6275 | 5.8220 |
| (0.15, 0.417, 0.25) | −0.4576 | −0.2310 | 0.0206 | 5.4148 | 5.9704 | 6.1104 |
| (0.4, 0.167, 0) | −0.2488 | −0.1098 | 0.0666 | 5.5490 | 5.6627 | 5.8453 |
| (0, 0.333, 0.5) | −0.4759 | −0.2730 | 0.0401 | 5.4162 | 5.8986 | 6.1630 |
| (0.2, 0.167, 0.5) | −0.3372 | −0.2304 | 0.0640 | 5.6192 | 5.7534 | 5.9342 |
| (0.15, 0.5, 0.125) | −0.3832 | −0.2017 | −0.0270 | 5.4209 | 6.0270 | 6.1464 |
| (0.4, 0.333, −0.25) | −0.2477 | −0.1698 | 0.0606 | 5.5232 | 5.7243 | 5.8675 |
| (0.3, 0.167, −0.25) | −0.2342 | −0.2005 | 0.0601 | 5.6187 | 5.7972 | 5.9329 |
| (0.2, 0.333, 0.5) | −0.4281 | −0.2464 | 0.0565 | 5.5415 | 5.8136 | 6.0238 |
| (0.5, 0.333, −0.25) | −0.2151 | −0.1518 | 0.0555 | 5.4787 | 5.6910 | 5.8290 |
| (0.2, 0.167, 0.25) | −0.3669 | −0.2131 | 0.0528 | 5.6447 | 5.7769 | 5.9102 |
| (0.1, 0.333, 0.5) | −0.4716 | −0.2701 | 0.0483 | 5.4292 | 5.8706 | 6.1323 |
| (0.1, −0.333, 0) | −0.3352 | −0.2143 | −0.0564 | 5.4305 | 6.0225 | 6.1887 |
| (0.4, −0.167, −0.25) | −0.2672 | −0.1012 | 0.0499 | 5.5019 | 5.7310 | 5.8181 |
| (0.4, 0.333, 0.25) | −0.2911 | −0.1254 | 0.0477 | 5.5557 | 5.7166 | 5.7910 |
| (0.2, 0, 0.5) | −0.3098 | −0.1837 | 0.0447 | 5.6453 | 5.8104 | 5.9044 |
| (0.3, 0.333, 0.25) | −0.3611 | −0.1707 | 0.0442 | 5.6012 | 5.7584 | 5.8383 |
| (0.1, 0.167, 0.5) | −0.3548 | −0.2490 | 0.0438 | 5.5670 | 5.8053 | 5.9994 |
| (0.2, 0.5, 0.25) | −0.4219 | −0.2021 | 0.0051 | 5.4388 | 5.9843 | 6.0512 |
| (0.3, 0, −0.25) | −0.2490 | −0.1427 | 0.0426 | 5.5809 | 5.8181 | 5.8957 |
| (0.5, 0.5, 0.5) | −0.2623 | −0.1366 | 0.0406 | 5.4440 | 5.7500 | 5.8288 |
| (0.3, −0.167, 0.5) | −0.3047 | −0.1421 | 0.0403 | 5.5362 | 5.8291 | 5.9428 |
| (0, 0.5, 0) | −0.3521 | −0.2369 | −0.0449 | 5.4424 | 6.0436 | 6.2338 |
| (0, 0.333, 0) | −0.3486 | −0.2345 | −0.0443 | 5.4430 | 6.0177 | 6.1989 |
| (0.4, −0.333, 0.5) | −0.2724 | −0.1410 | 0.0382 | 5.4688 | 5.7515 | 5.9110 |
| (0.2, 0, 0.25) | −0.3060 | −0.1926 | 0.0381 | 5.6508 | 5.8200 | 5.9418 |
| (0.3, 0.333, −0.25) | −0.2804 | −0.1993 | 0.0377 | 5.6368 | 5.8113 | 5.9490 |
| (0.4, −0.167, 0) | −0.2103 | −0.1096 | 0.0372 | 5.5744 | 5.6357 | 5.8246 |
| (0.4, 0.5, 0.5) | −0.2861 | −0.1549 | 0.0370 | 5.4924 | 5.7575 | 5.8797 |
| (0, 0.167, 0) | −0.3000 | −0.2330 | −0.0500 | 5.4449 | 5.9292 | 6.1052 |
| (0.2, 0.333, 0.25) | −0.4351 | −0.2150 | 0.0362 | 5.4997 | 5.8880 | 5.9759 |
| (0, 0, 0) | −0.2603 | −0.2284 | −0.0591 | 5.4462 | 5.8844 | 6.0558 |
| (0.3, 0.167, 0) | −0.2772 | −0.1424 | 0.0348 | 5.6620 | 5.7435 | 5.8840 |
| (0.3, −0.167, 0.25) | −0.2597 | −0.1612 | 0.0346 | 5.5752 | 5.7826 | 5.9377 |
| (0.5, 0.333, 0.25) | −0.2645 | −0.0982 | 0.0335 | 5.4847 | 5.7251 | 5.7837 |
| (0.2, 0.5, 0.5) | −0.4796 | −0.2356 | 0.0334 | 5.5304 | 5.9026 | 6.0498 |
| (0.3, 0.5, 0.5) | −0.3674 | −0.1925 | 0.0313 | 5.5873 | 5.8077 | 5.9460 |
| (0.1, 0.167, 0.25) | −0.3703 | −0.2450 | 0.0312 | 5.6022 | 5.8366 | 6.0245 |
| (0, 0.167, 0.5) | −0.3611 | −0.2450 | 0.0300 | 5.5863 | 5.8503 | 6.0243 |
| (0.3, 0, 0) | −0.2301 | −0.1446 | 0.0300 | 5.6464 | 5.7191 | 5.8987 |
| (0.1, 0.333, 0.25) | −0.4607 | −0.2500 | 0.0281 | 5.4528 | 5.9455 | 6.1107 |
| (0.1, −0.333, 0.5) | −0.4477 | −0.2495 | 0.0274 | 5.4905 | 5.9399 | 6.1619 |
| (0.1, −0.167, 0) | −0.2884 | −0.2051 | −0.0608 | 5.4549 | 5.9134 | 6.0974 |
| (0, 0.167, −0.25) | −0.3408 | −0.2169 | −0.0185 | 5.4553 | 5.8547 | 6.0908 |
| (0.1, 0, 0.5) | −0.3199 | −0.2094 | 0.0260 | 5.7213 | 5.7730 | 5.9640 |
| (0.4, −0.333, 0.25) | −0.2170 | −0.1510 | 0.0251 | 5.5241 | 5.7037 | 5.8783 |
| (0, 0, 0.5) | −0.3258 | −0.2202 | 0.0220 | 5.7404 | 5.7904 | 5.9716 |
| (0.1, 0.5, 0) | −0.3456 | −0.2167 | −0.0486 | 5.4611 | 6.0413 | 6.2001 |
| (0.1, −0.167, 0.5) | −0.3489 | −0.2161 | 0.0180 | 5.6278 | 5.9073 | 6.0356 |
| (0.4, 0.333, 0) | −0.2672 | −0.0982 | 0.0166 | 5.5631 | 5.7264 | 5.7971 |
| (0, 0.333, 0.25) | −0.4389 | −0.2686 | 0.0159 | 5.4827 | 5.9844 | 6.1185 |
| (0.2, 0.167, −0.25) | −0.2583 | −0.2271 | 0.0158 | 5.6629 | 5.8068 | 5.9809 |
| (0.2, −0.167, 0.5) | −0.3263 | −0.1731 | 0.0156 | 5.6154 | 5.9193 | 5.9736 |
| (0.2, −0.333, 0.5) | −0.3986 | −0.2060 | 0.0132 | 5.5723 | 5.9895 | 6.0296 |
| (0.5, 0.5, 0.25) | −0.2404 | −0.1117 | 0.0128 | 5.4827 | 5.7403 | 5.7983 |
| (0.2, 0.333, −0.25) | −0.3133 | −0.2369 | 0.0124 | 5.6960 | 5.7996 | 6.0220 |
| (0.3, −0.333, 0.5) | −0.3392 | −0.1608 | 0.0124 | 5.5505 | 5.8408 | 6.0041 |
| (0.4, 0.5, −0.25) | −0.2654 | −0.1365 | 0.0098 | 5.5161 | 5.7637 | 5.8441 |
| (0.1, 0, 0.25) | −0.3168 | −0.2132 | 0.0095 | 5.6146 | 5.8228 | 6.0193 |
| (0.5, 0.333, 0) | −0.2332 | −0.0822 | 0.0095 | 5.5221 | 5.6854 | 5.7879 |
| (0, 0.167, 0.25) | −0.3483 | −0.2582 | 0.0087 | 5.5761 | 5.8806 | 6.0504 |
| (0.4, 0.5, 0.25) | −0.2550 | −0.1237 | 0.0071 | 5.5445 | 5.7286 | 5.8344 |
| (0.2, −0.333, 0.25) | −0.3752 | −0.1774 | −0.0158 | 5.4751 | 6.0069 | 6.0772 |
| (0.3, 0.5, 0.25) | −0.3301 | −0.1587 | 0.0028 | 5.5580 | 5.8105 | 5.9123 |
| (0.1, 0.5, −0.25) | −0.3907 | −0.2698 | 0.0017 | 5.5125 | 5.9629 | 6.1531 |
| (0.1, 0.333, −0.25) | −0.3649 | −0.2570 | 0.0006 | 5.4963 | 5.8847 | 6.1876 |
| (0.2, −0.167, 0.25) | −0.3108 | −0.1705 | 0.0004 | 5.5629 | 5.9182 | 6.0221 |
| (0.3, 0.333, 0) | −0.3051 | −0.1313 | −0.0024 | 5.6413 | 5.7938 | 5.8523 |
| (0.3, 0.5, −0.25) | −0.2999 | −0.1819 | −0.0024 | 5.6062 | 5.8524 | 5.9360 |
| (0.1, −0.333, −0.25) | −0.3823 | −0.2626 | −0.0030 | 5.5538 | 5.9956 | 6.0882 |
| (0.4, −0.333, −0.25) | −0.2750 | −0.0986 | −0.0034 | 5.5093 | 5.7647 | 5.8151 |
| (0.2, 0.167, 0) | −0.2959 | −0.1830 | −0.0044 | 5.7074 | 5.7828 | 5.9908 |
| (0.2, 0.5, −0.25) | −0.3345 | −0.2376 | −0.0059 | 5.6347 | 5.9386 | 6.0345 |
| (0.3, −0.333, 0.25) | −0.2902 | −0.1521 | −0.0059 | 5.5595 | 5.8182 | 5.9638 |
| (0.3, −0.167, −0.25) | −0.2784 | −0.1104 | −0.0091 | 5.5744 | 5.8247 | 5.8791 |
| (0.2, 0, −0.25) | −0.2652 | −0.1643 | −0.0099 | 5.6127 | 5.8388 | 6.0074 |
| (0.1, 0.167, −0.25) | −0.3051 | −0.2302 | −0.0106 | 5.5191 | 5.8399 | 6.0793 |
| (0.1, −0.167, 0.25) | −0.3426 | −0.1929 | −0.0155 | 5.4937 | 5.8809 | 6.0939 |
| (0, 0, 0.25) | −0.3087 | −0.2188 | −0.0127 | 5.5555 | 5.8257 | 6.0163 |
| (0.3, −0.167, 0) | −0.2199 | −0.1364 | −0.0151 | 5.6377 | 5.7306 | 5.8726 |
| (0.1, −0.167, −0.25) | −0.3112 | −0.2350 | −0.0156 | 5.5755 | 5.9033 | 6.0268 |
| (0.2, 0, 0) | −0.2442 | −0.1805 | −0.0194 | 5.6330 | 5.7978 | 6.0078 |
| (0.2, −0.333, 0) | −0.3017 | −0.1672 | −0.0680 | 5.5032 | 5.9251 | 6.0789 |
| (0.2, −0.333, −0.25) | −0.3294 | −0.2163 | −0.0228 | 5.6059 | 5.9405 | 6.0177 |
| (0.2, 0.333, 0) | −0.3335 | −0.1733 | −0.0244 | 5.6199 | 5.8691 | 6.0156 |
| (0.1, 0, 0) | −0.2574 | −0.2125 | −0.0499 | 5.5066 | 5.8630 | 6.0549 |
| (0.4, −0.333, 0) | −0.2190 | −0.0945 | −0.0250 | 5.5903 | 5.6775 | 5.8051 |
| (0.1, 0, −0.25) | −0.2858 | −0.1993 | −0.0255 | 5.5567 | 5.8436 | 6.0025 |
| (0.3, −0.333, −0.25) | −0.3020 | −0.1414 | −0.0298 | 5.5844 | 5.8398 | 5.9000 |
| (0.2, −0.167, −0.25) | −0.2913 | −0.1649 | −0.0320 | 5.6015 | 5.8649 | 6.0037 |
| (0.1, 0.167, 0) | −0.3025 | −0.2214 | −0.0321 | 5.5503 | 5.8831 | 6.0921 |
| (0.1, 0.333, 0) | −0.3479 | −0.2160 | −0.0356 | 5.5294 | 5.9450 | 6.1538 |
| (0.5, 0.5, 0) | −0.2212 | −0.0640 | −0.0379 | 5.5300 | 5.7239 | 5.7714 |
| (0.2, 0.5, 0) | −0.3238 | −0.1685 | −0.0554 | 5.5202 | 5.9639 | 6.0548 |
| (0.4, 0.5, 0) | −0.2398 | −0.0798 | −0.0436 | 5.5795 | 5.7273 | 5.7990 |
| (0.2, −0.167, 0) | −0.2564 | −0.1648 | −0.0544 | 5.5555 | 5.8387 | 6.0416 |
| (0.3, 0.5, 0) | −0.2844 | −0.1173 | −0.0546 | 5.5981 | 5.8042 | 5.8982 |
| (0.3, −0.333, 0) | −0.2494 | −0.1205 | −0.0631 | 5.6063 | 5.7702 | 5.8977 |

BoltzTraP2 returned 0.1346 eV for the valence band's top and 5.3473 eV for the conduction band's bottom. Their difference is a gap of 5.213 eV, against 5.184 eV in the run that relaxed the cell, which had rVV10 and other settings. A semilocal gap is too narrow, and a hybrid functional widens it by mixing in exact exchange. In separate runs in our DFT code, the dielectric-dependent hybrid of r²SCAN made this state's gap 3.025 eV wider than r²SCAN did, so for transport the two sides were moved that much further apart. That matters only for carriers that heat excites across it, and leaves the masses as they are.

A series can swing between its points, so 40 further k-points beside the edges were calculated and kept out of the fit:

| k | V1 calculated | V1 fitted | C1 calculated | C1 fitted |
| --- | --- | --- | --- | --- |
| (−0.007, 0.326, −0.243) | −0.0079 | −0.0079 | 5.3796 | 5.3799 |
| (−0.005, 0.352, −0.289) | 0.0070 | 0.0067 | 5.3725 | 5.3726 |
| (0.019, 0.286, −0.274) | −0.0013 | −0.0019 | 5.4057 | 5.4038 |
| (0.035, 0.371, −0.352) | 0.0248 | 0.0244 | 5.3878 | 5.3858 |
| (−0.007, 0.493, 0.257) | 0.0109 | 0.0109 | 5.3972 | 5.3972 |
| (−0.005, −0.481, 0.211) | −0.0032 | −0.0036 | 5.4005 | 5.4003 |
| (0.019, 0.453, 0.226) | 0.0068 | 0.0063 | 5.4037 | 5.4038 |
| (0.035, −0.462, 0.148) | −0.0218 | −0.0224 | 5.3888 | 5.3894 |
| (−0.007, 0.493, −0.493) | 0.0434 | 0.0434 | 5.3503 | 5.3503 |
| (−0.005, −0.481, 0.461) | 0.0423 | 0.0423 | 5.3515 | 5.3515 |
| (0.019, 0.453, 0.476) | 0.0439 | 0.0438 | 5.3557 | 5.3557 |
| (0.035, −0.462, 0.398) | 0.0353 | 0.0354 | 5.3487 | 5.3487 |
| (0.093, 0.493, 0.257) | 0.0122 | 0.0122 | 5.3631 | 5.3631 |
| (0.095, −0.481, 0.211) | −0.0033 | −0.0034 | 5.3669 | 5.3668 |
| (0.119, 0.453, 0.226) | 0.0092 | 0.0092 | 5.3896 | 5.3902 |
| (0.135, −0.462, 0.148) | −0.0256 | −0.0254 | 5.3958 | 5.3959 |
| (0.093, −0.341, 0.257) | −0.0079 | −0.0079 | 5.3800 | 5.3802 |
| (0.095, −0.315, 0.211) | −0.0228 | −0.0227 | 5.3867 | 5.3861 |
| (0.119, −0.38, 0.226) | −0.0136 | −0.0137 | 5.3789 | 5.3788 |
| (0.135, −0.295, 0.148) | −0.0426 | −0.0419 | 5.4191 | 5.4173 |
| (0.393, −0.007, −0.493) | 0.1158 | 0.1157 | 5.4869 | 5.4867 |
| (0.395, 0.019, 0.461) | 0.1197 | 0.1199 | 5.4937 | 5.4953 |
| (0.419, −0.047, 0.476) | 0.1193 | 0.1197 | 5.4710 | 5.4716 |
| (0.435, 0.038, 0.398) | 0.1265 | 0.1267 | 5.4845 | 5.4844 |
| (0.393, 0.159, −0.493) | 0.1160 | 0.1160 | 5.5225 | 5.5231 |
| (0.395, 0.185, 0.461) | 0.1115 | 0.1116 | 5.5288 | 5.5305 |
| (0.419, 0.119, 0.476) | 0.1235 | 0.1234 | 5.4989 | 5.4976 |
| (0.435, 0.205, 0.398) | 0.1051 | 0.1050 | 5.5002 | 5.4988 |
| (0.493, −0.007, 0.257) | 0.1181 | 0.1182 | 5.4791 | 5.4789 |
| (0.495, 0.019, 0.211) | 0.1107 | 0.1105 | 5.4837 | 5.4840 |
| (−0.481, −0.047, 0.226) | 0.1140 | 0.1137 | 5.4817 | 5.4820 |
| (−0.465, 0.038, 0.148) | 0.0961 | 0.0961 | 5.4918 | 5.4954 |
| (0.493, −0.007, −0.493) | 0.1343 | 0.1344 | 5.4654 | 5.4653 |
| (0.495, 0.019, 0.461) | 0.1337 | 0.1338 | 5.4661 | 5.4658 |
| (−0.481, −0.047, 0.476) | 0.1334 | 0.1335 | 5.4676 | 5.4669 |
| (−0.465, 0.038, 0.398) | 0.1250 | 0.1251 | 5.4667 | 5.4650 |
| (0.493, 0.159, −0.493) | 0.1183 | 0.1183 | 5.4620 | 5.4617 |
| (0.495, 0.185, 0.461) | 0.1097 | 0.1094 | 5.4615 | 5.4603 |
| (−0.481, 0.119, 0.476) | 0.1204 | 0.1205 | 5.4587 | 5.4586 |
| (−0.465, 0.205, 0.398) | 0.0881 | 0.0870 | 5.4569 | 5.4541 |

Over all the bands, weighted by how near each level is to its edge, the root mean square miss is 0.9 meV. The series overshoots the calculated edges by 2 meV at most.

### Valleys and band edges

A valley is a minimum of a band's distance from the gap. Minima with a barrier of under 15 meV between them count as one valley, which is placed at a point of symmetry if it holds one, and its depth is that of its lowest point. These lie within 0.3 eV of their edge. Copies are those that symmetry makes, less any that are joined in that way, and more copies or bands hold more carriers at the same energy.

| Carriers | k | Depth (eV) | Copies | Bands |
| --- | --- | --- | --- | --- |
| holes | (0.5, 0, 0.5) | 0.000 | 1 | 1 |
| holes | (0.5, 0.5, 0) | 0.199 | 1 | 1 |
| electrons | (0, 0.5, 0.5) | 0.000 | 1 | 1 |
| electrons | (0.5, 0.5, 0.5) | 0.097 | 1 | 1 |
| electrons | (0.5, 0, 0) | 0.255 | 1 | 1 |

The highest valence band is 0.20 eV wide among the calculated points, and the lowest conduction band 0.39 eV.

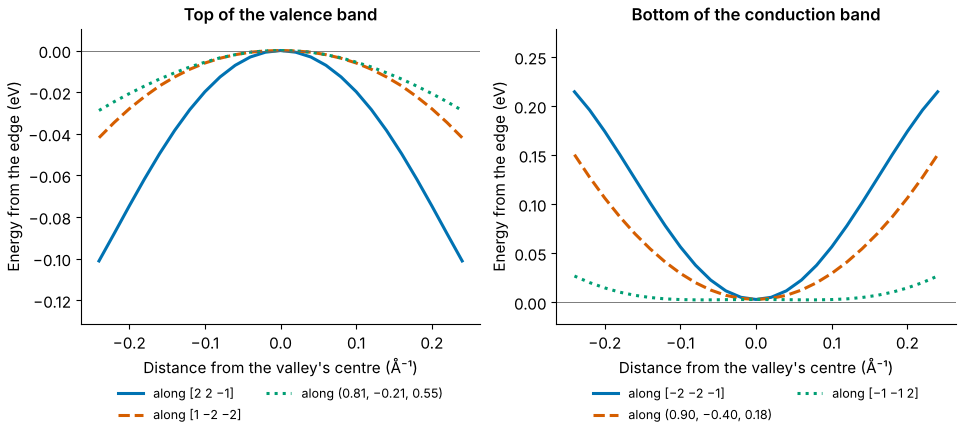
The interpolated bands of Ga2Sb5F21 (S4) near each edge, in r²SCAN, along the three principal axes of that side's conductivity. Thick lines are the band at the edge, and thin ones any of the next three that come into view. The two panels have their own scales.

The band at the holes' edge, in eV from that edge, through k = (0.5, 0, 0.5):

| Distance (Å⁻¹) | Along [2 2 −1] | Along [1 −2 −2] | Along (0.81, −0.21, 0.55) |
| --- | --- | --- | --- |
| −0.24 | −0.1011 | −0.0419 | −0.0288 |
| −0.22 | −0.0880 | −0.0346 | −0.0246 |
| −0.20 | −0.0747 | −0.0280 | −0.0207 |
| −0.18 | −0.0618 | −0.0222 | −0.0171 |
| −0.16 | −0.0496 | −0.0170 | −0.0137 |
| −0.14 | −0.0384 | −0.0127 | −0.0107 |
| −0.12 | −0.0284 | −0.0090 | −0.0079 |
| −0.10 | −0.0198 | −0.0060 | −0.0056 |
| −0.08 | −0.0127 | −0.0037 | −0.0035 |
| −0.06 | −0.0071 | −0.0020 | −0.0020 |
| −0.04 | −0.0031 | −0.0008 | −0.0008 |
| −0.02 | −0.0008 | −0.0002 | −0.0002 |
| 0.00 | 0.0000 | 0.0000 | 0.0000 |
| 0.02 | −0.0008 | −0.0002 | −0.0002 |
| 0.04 | −0.0031 | −0.0008 | −0.0008 |
| 0.06 | −0.0071 | −0.0020 | −0.0020 |
| 0.08 | −0.0127 | −0.0037 | −0.0035 |
| 0.10 | −0.0198 | −0.0060 | −0.0056 |
| 0.12 | −0.0284 | −0.0090 | −0.0079 |
| 0.14 | −0.0384 | −0.0127 | −0.0107 |
| 0.16 | −0.0496 | −0.0170 | −0.0137 |
| 0.18 | −0.0618 | −0.0222 | −0.0171 |
| 0.20 | −0.0747 | −0.0280 | −0.0207 |
| 0.22 | −0.0880 | −0.0346 | −0.0246 |
| 0.24 | −0.1011 | −0.0419 | −0.0288 |

Its rise is its mean move away from the gap at ±0.04 Å⁻¹, and a parabola has m/mₑ = 3.81 eV Å² × k² over that rise. These masses are the fitted series' at this one point, and the next section's average over all the warm carriers. A rise that is smaller than the fit's miss of 0.9 meV gives only a rough one.

| Along | Rise (meV) | Mass (mₑ) |
| --- | --- | --- |
| [2 2 −1] | 3.10 | 2.0 |
| [1 −2 −2] | 0.80 | 7.6 |
| (0.81, −0.21, 0.55) | 0.80 | 7.6 |

The band at the electrons' edge, in eV from that edge, through k = (0, 0.5, 0.5):

| Distance (Å⁻¹) | Along [−2 −2 −1] | Along (0.90, −0.40, 0.18) | Along [−1 −1 2] |
| --- | --- | --- | --- |
| −0.24 | 0.2145 | 0.1504 | 0.0267 |
| −0.22 | 0.1959 | 0.1274 | 0.0200 |
| −0.20 | 0.1741 | 0.1062 | 0.0146 |
| −0.18 | 0.1504 | 0.0870 | 0.0102 |
| −0.16 | 0.1258 | 0.0697 | 0.0070 |
| −0.14 | 0.1013 | 0.0544 | 0.0048 |
| −0.12 | 0.0779 | 0.0409 | 0.0034 |
| −0.10 | 0.0564 | 0.0294 | 0.0027 |
| −0.08 | 0.0377 | 0.0199 | 0.0024 |
| −0.06 | 0.0226 | 0.0124 | 0.0024 |
| −0.04 | 0.0116 | 0.0070 | 0.0026 |
| −0.02 | 0.0050 | 0.0039 | 0.0027 |
| 0.00 | 0.0028 | 0.0028 | 0.0028 |
| 0.02 | 0.0050 | 0.0039 | 0.0027 |
| 0.04 | 0.0116 | 0.0070 | 0.0026 |
| 0.06 | 0.0226 | 0.0124 | 0.0024 |
| 0.08 | 0.0377 | 0.0199 | 0.0024 |
| 0.10 | 0.0564 | 0.0294 | 0.0027 |
| 0.12 | 0.0779 | 0.0409 | 0.0034 |
| 0.14 | 0.1013 | 0.0544 | 0.0048 |
| 0.16 | 0.1258 | 0.0697 | 0.0070 |
| 0.18 | 0.1504 | 0.0870 | 0.0102 |
| 0.20 | 0.1741 | 0.1062 | 0.0146 |
| 0.22 | 0.1959 | 0.1274 | 0.0200 |
| 0.24 | 0.2145 | 0.1504 | 0.0267 |

Its rises and masses are found in the same way.

| Along | Rise (meV) | Mass (mₑ) |
| --- | --- | --- |
| [−2 −2 −1] | 8.80 | 0.69 |
| (0.90, −0.40, 0.18) | 4.20 | 1.5 |
| [−1 −1 2] | −0.20 | flat |

### Effective masses

The mass that counts for conduction averages over every valley and band that the carriers occupy. With one time τ between collisions, σ = ne²τ/m, so the calculated σ/τ and n give the tensor 1/m without any knowledge of τ.

For holes at 300 K, BoltzTraP2 returned these densities and conductivities, with σ/τ in 10¹⁶ S/(m s):

| Fermi level into the band (eV) | Holes per cm³ | xx | xy | xz | yy | yz | zz |
| --- | --- | --- | --- | --- | --- | --- | --- |
| −0.260 | 1.15×10¹⁶ | 0.0049 | 0.0026 | −0.0016 | 0.0096 | −0.0014 | 0.0049 |
| −0.240 | 2.49×10¹⁶ | 0.0105 | 0.0057 | −0.0035 | 0.0208 | −0.0031 | 0.0106 |
| −0.220 | 5.40×10¹⁶ | 0.0229 | 0.0124 | −0.0075 | 0.0451 | −0.0066 | 0.0230 |
| −0.200 | 1.17×10¹⁷ | 0.0495 | 0.0268 | −0.0162 | 0.0979 | −0.0144 | 0.0498 |
| −0.180 | 2.54×10¹⁷ | 0.1074 | 0.0581 | −0.0352 | 0.2121 | −0.0312 | 0.1080 |
| −0.160 | 5.50×10¹⁷ | 0.2326 | 0.1259 | −0.0762 | 0.4595 | −0.0676 | 0.2339 |
| −0.140 | 1.19×10¹⁸ | 0.5038 | 0.2725 | −0.1650 | 0.9950 | −0.1463 | 0.5066 |
| −0.120 | 2.58×10¹⁸ | 1.0896 | 0.5895 | −0.3568 | 2.1524 | −0.3162 | 1.0961 |
| −0.100 | 5.57×10¹⁸ | 2.3508 | 1.2719 | −0.7700 | 4.6449 | −0.6815 | 2.3663 |
| −0.080 | 1.20×10¹⁹ | 5.0444 | 2.7296 | −1.6527 | 9.9725 | −1.4593 | 5.0846 |
| −0.060 | 2.56×10¹⁹ | 10.7036 | 5.7935 | −3.5091 | 21.1843 | −3.0827 | 10.8204 |
| −0.040 | 5.36×10¹⁹ | 22.2059 | 12.0269 | −7.2896 | 44.0510 | −6.3392 | 22.5878 |

Between those rows, the 1.0×10¹⁷ holes per cm³ of a net doping of 10¹⁷ have this σ/τ, in the same unit:

```
    0.042302     0.022888    -0.013853
    0.022888     0.083555    -0.012288
   -0.013853    -0.012288     0.042533
```

Dividing by ne²/mₑ = 0.2818, also in that unit, gives 1/m in 1/mₑ:

```
    0.15012     0.08122    -0.04916
    0.08122     0.29651    -0.04361
   -0.04916    -0.04361     0.15094
```

Its principal masses are 2.9 along [2 2 −1], 6.6 along [−1 2 2] and 10 along (0.81, −0.21, 0.55). The conductivity mass of grains side by side is their harmonic mean, 5.02 mₑ. The Fermi level lies 0.204 eV from the edge, inside the gap, where one parabolic band of free electrons would hold 9.36×10¹⁵ per cm³. The density-of-states mass is therefore (1.00×10¹⁷/9.36×10¹⁵)^(2/3) = 4.85 mₑ.

With four different tenths of the k-points left out of the fit, though never the two at the edges, the conductivity mass is 5.008, 5.032, 5.018 and 5.004. Its largest change, 0.016 mₑ, is taken as the error from the sampling.

For electrons at 300 K, BoltzTraP2 returned these densities and conductivities, with σ/τ in 10¹⁶ S/(m s):

| Fermi level into the band (eV) | Electrons per cm³ | xx | xy | xz | yy | yz | zz |
| --- | --- | --- | --- | --- | --- | --- | --- |
| −0.230 | 1.23×10¹⁶ | 0.0207 | 0.0003 | 0.0058 | 0.0277 | 0.0122 | 0.0197 |
| −0.210 | 2.68×10¹⁶ | 0.0448 | 0.0006 | 0.0127 | 0.0601 | 0.0264 | 0.0426 |
| −0.190 | 5.80×10¹⁶ | 0.0972 | 0.0012 | 0.0275 | 0.1302 | 0.0573 | 0.0924 |
| −0.170 | 1.26×10¹⁷ | 0.2106 | 0.0026 | 0.0595 | 0.2822 | 0.1241 | 0.2002 |
| −0.150 | 2.72×10¹⁷ | 0.4561 | 0.0056 | 0.1288 | 0.6112 | 0.2689 | 0.4336 |
| −0.130 | 5.89×10¹⁷ | 0.9875 | 0.0121 | 0.2787 | 1.3229 | 0.5819 | 0.9387 |
| −0.110 | 1.27×10¹⁸ | 2.1347 | 0.0261 | 0.6016 | 2.8580 | 1.2571 | 2.0286 |
| −0.090 | 2.75×10¹⁸ | 4.5999 | 0.0559 | 1.2923 | 6.1509 | 2.7056 | 4.3691 |
| −0.070 | 5.88×10¹⁸ | 9.8464 | 0.1186 | 2.7476 | 13.1320 | 5.7766 | 9.3419 |
| −0.050 | 1.24×10¹⁹ | 20.7934 | 0.2455 | 5.7203 | 27.5801 | 12.1325 | 19.6813 |
| −0.030 | 2.56×10¹⁹ | 42.7899 | 0.4838 | 11.4370 | 56.1288 | 24.6902 | 40.3050 |
| −0.010 | 5.04×10¹⁹ | 84.2587 | 0.8695 | 21.3097 | 108.2020 | 47.5743 | 78.6135 |
| +0.010 | 9.33×10¹⁹ | 155.7690 | 1.3273 | 35.7299 | 192.7220 | 84.5704 | 142.8350 |

Between those rows, the 1.0×10¹⁷ electrons per cm³ of a net doping of 10¹⁷ have this σ/τ, in the same unit:

```
    0.1675     0.0021     0.0473
    0.0021     0.2245     0.0988
    0.0473     0.0988     0.1593
```

Dividing by ne²/mₑ = 0.2818, also in that unit, gives 1/m in 1/mₑ:

```
    0.595     0.007     0.168
    0.007     0.797     0.350
    0.168     0.350     0.565
```

Its principal masses are 0.93 along [2 2 1], 1.6 along (0.90, −0.40, 0.18) and 3.9 along [−1 −1 2]. The conductivity mass of grains side by side is their harmonic mean, 1.53 mₑ. The Fermi level lies 0.176 eV from the edge, inside the gap, where one parabolic band of free electrons would hold 2.78×10¹⁶ per cm³. The density-of-states mass is therefore (1.00×10¹⁷/2.78×10¹⁶)^(2/3) = 2.35 mₑ.

With four different tenths of the k-points left out of the fit, though never the two at the edges, the conductivity mass is 1.528, 1.492, 1.531 and 1.530. Its largest change, 0.041 mₑ, is taken as the error from the sampling.

Hotter carriers reach further from the edge, where a band is no longer a parabola and other valleys begin:

| Carriers | T (K) | Lightest | Middle | Heaviest | Conductivity mass | Density-of-states mass |
| --- | --- | --- | --- | --- | --- | --- |
| holes | 300 | 2.85 | 6.62 | 10.5 | 5.02 | 4.85 |
| holes | 600 | 4.93 | 8.87 | 17.4 | 8.04 | 5.13 |
| holes | 900 | 7.39 | 11.6 | 24.5 | 11.4 | 5.02 |
| electrons | 300 | 0.931 | 1.60 | 3.88 | 1.53 | 2.35 |
| electrons | 600 | 1.55 | 1.93 | 4.35 | 2.15 | 2.70 |
| electrons | 900 | 2.34 | 2.41 | 5.58 | 2.93 | 2.94 |

### The undoped crystal

A band holds carriers as N = 2(m kT/2πħ²)^(3/2) levels at its edge would, with m the density-of-states mass above. Heat then excites nᵢ = √(N_c N_v) exp(−E_g/2kT) of each kind. The gap is 5.213 + 3.025 = 8.238 eV, with the correction from the dielectric-dependent hybrid of r²SCAN, and is kept at its value for atoms at rest. Hybrids differ in how much exact exchange they mix in, and so in the gap. In the calculation of this polymorph's optics, HSE06 widens it by 6.091 − 5.185 = 0.906 eV. That would multiply nᵢ at 300 K by exp((3.025 − 0.906) eV/2kT), which is about 6.3×10¹⁷, and shows how uncertain nᵢ is.

| T (K) | N_c (per cm³) | N_v (per cm³) | E_g/2kT | nᵢ (per cm³) | Fermi level above the valence top (eV) |
| --- | --- | --- | --- | --- | --- |
| 300 | 9.02×10¹⁹ | 2.68×10²⁰ | 159.32 | 9.95×10⁻⁵⁰ | 4.133 |
| 600 | 3.15×10²⁰ | 8.25×10²⁰ | 79.66 | 1.29×10⁻¹⁴ | 4.144 |
| 900 | 6.58×10²⁰ | 1.47×10²¹ | 53.11 | 0.00847 | 4.150 |

### The Hall effect

With one kind of carrier alone, a Hall measurement gives n/r in place of the carriers' density n. With one time between collisions, the factor r is 1 for a single parabolic band, and departs from it where bands are warped or where light and heavy carriers conduct together. The sums were taken on a mesh of 125×55×49. For each carrier, S is the sum of v²(−∂f/∂E) along an axis, in 1/mₑ, and A is that of the slopes times the band's curvature in the plane of two axes, in 1/mₑ². For a field along axis 3, r₃ = A₁₂/(S₁S₂), and likewise for the others. None is given where the carriers would have to move along an axis with a mass over 3, since they would hop. A time that changes with energy would raise r.

For electrons, axes 1, 2 and 3 lie along [−2 −2 −1], (0.90, −0.40, 0.18) and [−1 −1 2].

| T (K) | Per cm³ | S₁ | S₂ | S₃ | A₂₃ | A₁₃ | A₁₂ | r₃ |
| --- | --- | --- | --- | --- | --- | --- | --- | --- |
| 300 | 10¹⁷ | 1.074 | 0.6246 | 0.2580 | 0.1193 | 0.2141 | 0.6696 | 1.00 |
| 300 | 10¹⁹ | 1.065 | 0.6227 | 0.2593 | 0.1191 | 0.2124 | 0.6618 | 1.00 |
| 300 | 10²⁰ | 0.9870 | 0.6066 | 0.2697 | 0.1166 | 0.1958 | 0.5937 | 0.99 |
| 600 | 10¹⁷ | 0.6447 | 0.5028 | 0.2458 | 0.07649 | 0.1017 | 0.3339 | 1.03 |
| 600 | 10¹⁹ | 0.6408 | 0.5017 | 0.2457 | 0.07610 | 0.1007 | 0.3309 | 1.03 |
| 600 | 10²⁰ | 0.6077 | 0.4921 | 0.2444 | 0.07266 | 0.09197 | 0.3052 | 1.02 |
| 900 | 10¹⁷ | 0.4275 | 0.3951 | 0.2001 | 0.04498 | 0.04666 | 0.1828 | 1.08 |
| 900 | 10¹⁹ | 0.4258 | 0.3944 | 0.1999 | 0.04475 | 0.04622 | 0.1815 | 1.08 |
| 900 | 10²⁰ | 0.4110 | 0.3879 | 0.1974 | 0.04273 | 0.04237 | 0.1709 | 1.07 |

### Limits

A mass's error bar is its largest change when a tenth of the k-points is left out of the fit. That covers the sampling alone, and not the functional or the model. Along [−1 −1 2] the electrons' mass is over 3, so their motion that way would be by hopping, and band transport's values along it aren't to be believed. Spin–orbit coupling is left out of S4, though heavy elements make up much of a band edge in the run that relaxed the cell, so that side's mass is uncertain. No Boltzmann mobility is given for holes. The holes' conductivity mass is over 3 electron masses, so they would go only about an atomic spacing between collisions, and band transport doesn't describe them. No Boltzmann mobility is given for electrons. It would need the static permittivity and the elastic constants of this cell from DFT. Whether the crystal can be doped is a question for its defects.

## Thermoelectric transport in Ga2Sb5F21 (S4)

The bands are VASP's, in r²SCAN, with a Hubbard U where the polymorph has one.

The values are those of state S4, which stands for the polymorph. The bands, and any rates of scattering, are those of the calculation of the carriers.

### From the bands alone

The Seebeck coefficient S is the mean entropy that a carrier takes with it, over its charge. It depends on how the time between collisions changes with energy, and not on its size, so with few carriers, all of one kind, the bands nearly settle it. Rigid bands are filled to each doping. Two simple models show how much it hangs on the scattering: one time for all carriers, and a rate in proportion to the density of states, as sound waves give. σ/τ is the conductivity for each second of that one time. A mean S is tr(σS)/tr σ, in which each direction counts by its conductivity, so off-diagonal terms can put it outside the three entries shown. The second model's rate can turn the sign of S, which is that model's doing and no prediction. Where heat excites about as many carriers as the doping gives, electrons and holes cancel in S, which then hangs on the gap and on the ratio of their times.

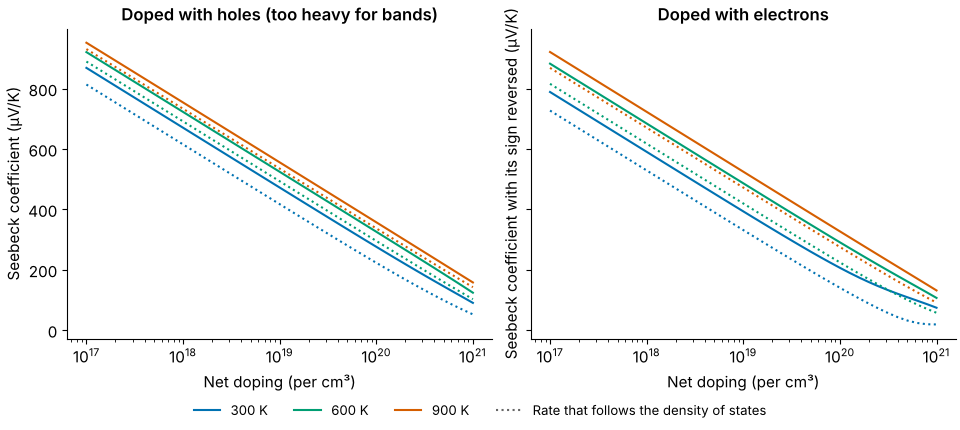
The Seebeck coefficient of Ga2Sb5F21 (S4) from its bands alone, for grains side by side. Solid lines give every carrier the same time between collisions, and dotted ones a rate of scattering in proportion to the density of states. Where the carriers are too heavy for bands, the values are only formal.

With holes, which are too heavy for band transport, so that these are formal values, BoltzTraP2's sums give the following, with S in μV/K:

| T (K) | Net doping per cm³ | Fermi level into the band (eV) | S xx | S yy | S zz | Mean S | Mean S in the second model | σ/τ (S/(m s)) |
| --- | --- | --- | --- | --- | --- | --- | --- | --- |
| 300 | 10¹⁷ | −0.204 | +854 | +864 | +898 | +869 | +814 | 5.61×10¹⁴ |
| 300 | 3×10¹⁷ | −0.176 | +760 | +769 | +804 | +774 | +719 | 1.68×10¹⁵ |
| 300 | 10¹⁸ | −0.145 | +656 | +665 | +700 | +671 | +615 | 5.61×10¹⁵ |
| 300 | 3×10¹⁸ | −0.116 | +561 | +571 | +605 | +576 | +521 | 1.68×10¹⁶ |
| 300 | 10¹⁹ | −0.085 | +458 | +467 | +502 | +472 | +417 | 5.60×10¹⁶ |
| 300 | 3×10¹⁹ | −0.056 | +363 | +373 | +408 | +378 | +324 | 1.67×10¹⁷ |
| 300 | 10²⁰ | −0.022 | +260 | +270 | +308 | +276 | +223 | 5.44×10¹⁷ |
| 300 | 3×10²⁰ | +0.012 | +167 | +177 | +222 | +185 | +136 | 1.54×10¹⁸ |
| 300 | 10²¹ | +0.060 | +65 | +73 | +135 | +90 | +52 | 4.16×10¹⁸ |
| 600 | 10¹⁷ | −0.466 | +911 | +908 | +951 | +921 | +890 | 3.50×10¹⁴ |
| 600 | 3×10¹⁷ | −0.409 | +816 | +814 | +857 | +827 | +795 | 1.05×10¹⁵ |
| 600 | 10¹⁸ | −0.347 | +713 | +710 | +753 | +723 | +692 | 3.50×10¹⁵ |
| 600 | 3×10¹⁸ | −0.290 | +618 | +615 | +658 | +628 | +597 | 1.05×10¹⁶ |
| 600 | 10¹⁹ | −0.228 | +514 | +511 | +555 | +525 | +493 | 3.50×10¹⁶ |
| 600 | 3×10¹⁹ | −0.171 | +420 | +417 | +460 | +430 | +399 | 1.04×10¹⁷ |
| 600 | 10²⁰ | −0.107 | +316 | +312 | +356 | +326 | +296 | 3.42×10¹⁷ |
| 600 | 3×10²⁰ | −0.046 | +221 | +216 | +260 | +231 | +202 | 9.78×10¹⁷ |
| 600 | 10²¹ | +0.030 | +118 | +107 | +152 | +124 | +102 | 2.75×10¹⁸ |
| 900 | 10¹⁷ | −0.744 | +960 | +938 | +971 | +952 | +931 | 2.46×10¹⁴ |
| 900 | 3×10¹⁷ | −0.659 | +866 | +844 | +877 | +858 | +837 | 7.39×10¹⁴ |
| 900 | 10¹⁸ | −0.566 | +763 | +740 | +773 | +754 | +733 | 2.46×10¹⁵ |
| 900 | 3×10¹⁸ | −0.480 | +668 | +646 | +678 | +660 | +639 | 7.39×10¹⁵ |
| 900 | 10¹⁹ | −0.387 | +565 | +542 | +574 | +556 | +535 | 2.46×10¹⁶ |
| 900 | 3×10¹⁹ | −0.301 | +470 | +447 | +480 | +461 | +441 | 7.35×10¹⁶ |
| 900 | 10²⁰ | −0.207 | +367 | +343 | +376 | +357 | +337 | 2.42×10¹⁷ |
| 900 | 3×10²⁰ | −0.117 | +274 | +248 | +280 | +262 | +243 | 6.98×10¹⁷ |
| 900 | 10²¹ | −0.010 | +177 | +142 | +172 | +158 | +142 | 2.03×10¹⁸ |

With four different tenths of the k-points left out of the fit, the mean S at 300 K and 10¹⁹ holes per cm³ is +472.4, +472.3, +472.5 and +471.9.

With electrons, BoltzTraP2's sums give the following, with S in μV/K:

| T (K) | Net doping per cm³ | Fermi level into the band (eV) | S xx | S yy | S zz | Mean S | Mean S in the second model | σ/τ (S/(m s)) |
| --- | --- | --- | --- | --- | --- | --- | --- | --- |
| 300 | 10¹⁷ | −0.176 | −821 | −773 | −807 | −789 | −727 | 1.84×10¹⁵ |
| 300 | 3×10¹⁷ | −0.147 | −727 | −679 | −713 | −694 | −633 | 5.51×10¹⁵ |
| 300 | 10¹⁸ | −0.116 | −623 | −575 | −609 | −591 | −529 | 1.84×10¹⁶ |
| 300 | 3×10¹⁸ | −0.088 | −529 | −480 | −515 | −496 | −435 | 5.51×10¹⁶ |
| 300 | 10¹⁹ | −0.056 | −426 | −377 | −411 | −393 | −332 | 1.83×10¹⁷ |
| 300 | 3×10¹⁹ | −0.025 | −334 | −285 | −319 | −301 | −239 | 5.43×10¹⁷ |
| 300 | 10²⁰ | +0.012 | −238 | −189 | −222 | −206 | −140 | 1.75×10¹⁸ |
| 300 | 3×10²⁰ | +0.057 | −165 | −115 | −146 | −135 | −60 | 4.76×10¹⁸ |
| 300 | 10²¹ | +0.121 | −93 | −58 | −73 | −74 | −19 | 1.23×10¹⁹ |
| 600 | 10¹⁷ | −0.417 | −907 | −867 | −888 | −883 | −816 | 1.31×10¹⁵ |
| 600 | 3×10¹⁷ | −0.360 | −813 | −773 | −794 | −788 | −721 | 3.93×10¹⁵ |
| 600 | 10¹⁸ | −0.297 | −709 | −669 | −690 | −685 | −618 | 1.31×10¹⁶ |
| 600 | 3×10¹⁸ | −0.241 | −615 | −574 | −595 | −590 | −523 | 3.92×10¹⁶ |
| 600 | 10¹⁹ | −0.178 | −511 | −471 | −492 | −487 | −420 | 1.30×10¹⁷ |
| 600 | 3×10¹⁹ | −0.120 | −417 | −377 | −398 | −393 | −326 | 3.88×10¹⁷ |
| 600 | 10²⁰ | −0.055 | −314 | −276 | −295 | −291 | −224 | 1.26×10¹⁸ |
| 600 | 3×10²⁰ | +0.010 | −222 | −188 | −203 | −201 | −137 | 3.54×10¹⁸ |
| 600 | 10²¹ | +0.097 | −119 | −100 | −103 | −107 | −57 | 9.64×10¹⁸ |
| 900 | 10¹⁷ | −0.682 | −937 | −914 | −920 | −922 | −869 | 9.61×10¹⁴ |
| 900 | 3×10¹⁷ | −0.597 | −842 | −820 | −826 | −827 | −774 | 2.88×10¹⁵ |
| 900 | 10¹⁸ | −0.503 | −739 | −716 | −722 | −723 | −671 | 9.60×10¹⁵ |
| 900 | 3×10¹⁸ | −0.418 | −644 | −621 | −627 | −629 | −576 | 2.88×10¹⁶ |
| 900 | 10¹⁹ | −0.324 | −540 | −518 | −524 | −525 | −472 | 9.58×10¹⁶ |
| 900 | 3×10¹⁹ | −0.239 | −446 | −423 | −429 | −430 | −378 | 2.86×10¹⁷ |
| 900 | 10²⁰ | −0.143 | −342 | −320 | −325 | −327 | −275 | 9.36×10¹⁷ |
| 900 | 3×10²⁰ | −0.051 | −247 | −228 | −231 | −234 | −184 | 2.67×10¹⁸ |
| 900 | 10²¹ | +0.063 | −141 | −130 | −126 | −131 | −91 | 7.52×10¹⁸ |

With four different tenths of the k-points left out of the fit, the mean S at 300 K and 10¹⁹ electrons per cm³ is −393.4, −392.2, −393.1 and −393.9.

### Limits

The error bar on a Seebeck coefficient from the bands alone is its largest change when a tenth of the k-points is left out of the fit. That covers the sampling alone, and not the functional or the model. Along [−1 −1 2] the electrons' mass is over 3, so their motion that way would be by hopping, and band transport's values along it aren't to be believed. Spin–orbit coupling is left out of S4, though heavy elements make up much of a band edge in the run that relaxed the cell, so that side's mass is uncertain. No power factor is given for holes. The holes' conductivity mass is over 3 electron masses, so they would go only about an atomic spacing between collisions, and band transport doesn't describe them. No power factor is given for electrons. It would need the static permittivity and the elastic constants of this cell from DFT. The holes are so heavy that they may hop, and the Seebeck coefficient of a band then doesn't apply. The bands are taken as rigid, and as they are at 0 K. Whether the crystal can be doped so far, or survives these temperatures, isn't decided here.

## Molecular dynamics of Ga2Sb5F21, polymorph S4

Classical molecular dynamics in a learned interatomic potential, by velocity Verlet with stochastic rescaling of the velocities and of the cell, which sample the constant-temperature, constant-pressure ensemble. It asks whether the structure survives heat, where it melts, and how its atoms move. The nuclei are classical, which overstates the heat capacity and the expansion of light or stiffly bound atoms near room temperature, and understates their motion. The potential has no explicit electrons. The runs last tens of picoseconds in small boxes, so surviving them shows that nothing happens quickly, and says nothing of slow decomposition.

### The box

Relaxed again in the learned potential, the cell has 28 atoms, with a = 4.733, b = 9.002 and c = 10.279 Å, α = 97.5°, β = 102.0° and γ = 96.7°. Its volume is 14.998 Å³ per atom, 1.4% more than in r²SCAN+rVV10. This is the smallest cell with its shortest edges, and all directions below refer to it.

| Atom | Element | x | y | z |
| --- | --- | --- | --- | --- |
| 1 | F | 0.0029 | 0.8253 | 0.1662 |
| 2 | F | 0.0775 | 0.7691 | 0.8610 |
| 3 | F | 0.4455 | 0.6895 | 0.0720 |
| 4 | F | 0.1147 | 0.0235 | 0.7003 |
| 5 | F | 0.9642 | 0.9877 | 0.4123 |
| 6 | F | 0.4767 | 0.9656 | 0.5500 |
| 7 | F | 0.5091 | 0.2601 | 0.6773 |
| 8 | F | 0.3917 | 0.2150 | 0.4353 |
| 9 | F | 0.9509 | 0.2435 | 0.5566 |
| 10 | F | 0.7621 | 0.4402 | 0.4060 |
| 11 | F | 0.6913 | 0.9952 | 0.8250 |
| 12 | F | 0.5723 | 0.9845 | 0.1918 |
| 13 | F | 0.8529 | 0.1850 | 0.0413 |
| 14 | F | 0.9144 | 0.5093 | 0.6959 |
| 15 | F | 0.4496 | 0.5623 | 0.8378 |
| 16 | F | 0.0870 | 0.2722 | 0.8525 |
| 17 | F | 0.3820 | 0.5017 | 0.5502 |
| 18 | F | 0.7716 | 0.7410 | 0.5550 |
| 19 | F | 0.2109 | 0.7089 | 0.4090 |
| 20 | F | 0.9267 | 0.4755 | 0.1707 |
| 21 | F | 0.4413 | 0.2866 | 0.1593 |
| 22 | Ga | 0.2246 | 0.1097 | 0.5586 |
| 23 | Ga | 0.6661 | 0.3728 | 0.5577 |
| 24 | Sb | 0.0878 | 0.0767 | 0.9077 |
| 25 | Sb | 0.8486 | 0.2899 | 0.2359 |
| 26 | Sb | 0.1111 | 0.5721 | 0.9111 |
| 27 | Sb | 0.3956 | 0.7410 | 0.5965 |
| 28 | Sb | 0.6966 | 0.8088 | 0.2599 |

It was repeated 3×2×2 times, which gives 336 atoms and a box 13.7 Å wide at its narrowest. The time step was 2 fs, set by the lightest atom.

### Heating until it flows

Three independent runs began at 100 K and were heated at 20 K/ps at zero pressure, with the cell free to change size and shape. The first run's table has every element. Each row is a mean over 2 ps. An element's order is the projection of its 20 strongest Bragg amplitudes on those of the crystal at rest, Re Σ F(hkl) F₀(hkl)* / Σ |F₀(hkl)|². Vibration lowers it gently, and melting takes it to 0. Its move is the mean squared shift, in Å², of its atoms' mean positions since two rows before. The order counts as lost from where its mean over the atoms stays under 0.25, which sliding layers or turning groups can bring about too. The box flows from where every element's move stays over 1.5 Å².

| T (K) | Enthalpy (meV/atom) | V (Å³/atom) | F order | Ga order | Sb order | Mean order | F move | Ga move | Sb move |
| --- | --- | --- | --- | --- | --- | --- | --- | --- | --- |
| 120 | 0.0 | 15.092 | 0.97 | 0.99 | 0.99 | 0.97 | 0.00 | 0.00 | 0.00 |
| 160 | 10.0 | 15.145 | 0.96 | 0.99 | 0.99 | 0.96 | 0.00 | 0.00 | 0.00 |
| 200 | 19.2 | 15.146 | 0.95 | 0.99 | 0.98 | 0.96 | 0.00 | 0.00 | 0.00 |
| 240 | 32.0 | 15.189 | 0.94 | 0.99 | 0.98 | 0.95 | 0.00 | 0.00 | 0.00 |
| 280 | 42.0 | 15.307 | 0.92 | 0.99 | 0.96 | 0.94 | 0.00 | 0.00 | 0.00 |
| 320 | 52.1 | 15.420 | 0.91 | 0.98 | 0.95 | 0.92 | 0.01 | 0.00 | 0.00 |
| 360 | 64.3 | 15.404 | 0.90 | 0.98 | 0.95 | 0.91 | 0.00 | 0.00 | 0.00 |
| 400 | 73.5 | 15.420 | 0.89 | 0.98 | 0.95 | 0.91 | 0.02 | 0.00 | 0.01 |
| 440 | 83.0 | 15.558 | 0.89 | 0.98 | 0.95 | 0.90 | 0.01 | 0.00 | 0.00 |
| 480 | 93.4 | 15.605 | 0.86 | 0.97 | 0.94 | 0.88 | 0.01 | 0.00 | 0.01 |
| 520 | 106.5 | 15.650 | 0.83 | 0.96 | 0.92 | 0.86 | 0.01 | 0.00 | 0.00 |
| 560 | 116.3 | 15.762 | 0.83 | 0.96 | 0.91 | 0.85 | 0.01 | 0.00 | 0.00 |
| 600 | 130.9 | 15.681 | 0.82 | 0.97 | 0.92 | 0.85 | 0.01 | 0.01 | 0.01 |
| 640 | 138.5 | 15.913 | 0.80 | 0.96 | 0.88 | 0.83 | 0.02 | 0.00 | 0.01 |
| 680 | 157.9 | 16.027 | 0.75 | 0.95 | 0.86 | 0.79 | 0.03 | 0.01 | 0.02 |
| 720 | 166.6 | 16.264 | 0.75 | 0.95 | 0.87 | 0.78 | 0.03 | 0.00 | 0.02 |
| 760 | 178.7 | 16.518 | 0.68 | 0.91 | 0.84 | 0.73 | 0.07 | 0.07 | 0.05 |
| 800 | 192.3 | 16.311 | 0.67 | 0.93 | 0.81 | 0.71 | 0.08 | 0.02 | 0.06 |
| 840 | 208.3 | 16.368 | 0.67 | 0.92 | 0.80 | 0.71 | 0.09 | 0.01 | 0.04 |
| 880 | 215.1 | 16.300 | 0.63 | 0.91 | 0.78 | 0.68 | 0.20 | 0.02 | 0.08 |
| 920 | 228.6 | 16.414 | 0.62 | 0.92 | 0.76 | 0.67 | 0.42 | 0.08 | 0.13 |
| 960 | 239.9 | 16.494 | 0.56 | 0.90 | 0.72 | 0.61 | 0.55 | 0.06 | 0.19 |
| 1000 | 271.1 | 17.009 | 0.41 | 0.82 | 0.63 | 0.48 | 0.92 | 0.16 | 0.33 |
| 1040 | 293.5 | 17.455 | 0.17 | 0.60 | 0.44 | 0.25 | 1.58 | 0.50 | 0.65 |
| 1080 | 316.7 | 18.310 | 0.09 | 0.39 | 0.27 | 0.14 | 4.01 | 1.73 | 2.00 |
| 1120 | 336.2 | 19.514 | 0.02 | 0.21 | 0.10 | 0.05 | 7.74 | 3.02 | 4.61 |
| 1160 | 359.2 | 20.606 | 0.01 | 0.17 | 0.03 | 0.02 | 10.70 | 5.47 | 7.05 |
| 1200 | 379.6 | 21.607 | 0.00 | 0.12 | 0.00 | 0.01 | 14.02 | 5.86 | 11.71 |
| 1240 | 394.8 | 22.570 | 0.00 | -0.03 | 0.00 | 0.00 | 14.36 | 9.39 | 10.91 |
| 1280 | 417.1 | 23.168 | 0.01 | 0.02 | 0.01 | 0.01 | 17.31 | 12.24 | 13.52 |

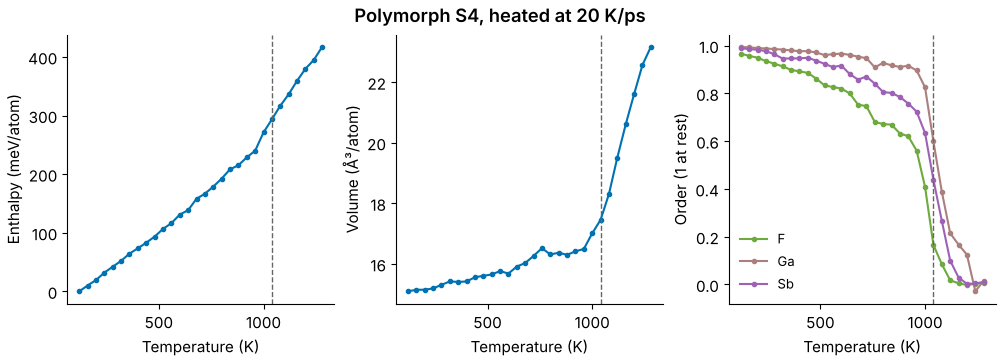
The enthalpy (from the first point), volume and each element's order as polymorph S4 is heated at 20 K/ps in the learned potential. The dashed line, at 1040 K, is where the order's mean over the atoms falls under 0.25 for good.

Heated at 20 K/ps, the crystal lost its order at about 1040 K, and all its atoms flowed from about 1080 K. A perfect crystal with no surface superheats at this rate, so it would melt below where it flowed.

Another run, with the order's mean over the atoms, and the least move among the elements:

| T (K) | Enthalpy (meV/atom) | V (Å³/atom) | Mean order | Move |
| --- | --- | --- | --- | --- |
| 120 | 0.0 | 15.082 | 0.98 | 0.00 |
| 160 | 10.4 | 15.086 | 0.97 | 0.00 |
| 200 | 20.1 | 15.147 | 0.96 | 0.00 |
| 240 | 33.7 | 15.251 | 0.94 | 0.00 |
| 280 | 45.8 | 15.309 | 0.93 | 0.00 |
| 320 | 53.7 | 15.347 | 0.92 | 0.00 |
| 360 | 67.4 | 15.489 | 0.90 | 0.00 |
| 400 | 80.3 | 15.560 | 0.88 | 0.00 |
| 440 | 81.9 | 15.516 | 0.87 | 0.01 |
| 480 | 97.4 | 15.646 | 0.86 | 0.00 |
| 520 | 111.8 | 15.640 | 0.85 | 0.02 |
| 560 | 119.8 | 15.666 | 0.83 | 0.02 |
| 600 | 129.1 | 15.876 | 0.82 | 0.00 |
| 640 | 142.0 | 16.035 | 0.80 | 0.03 |
| 680 | 152.9 | 15.902 | 0.77 | 0.03 |
| 720 | 165.9 | 16.074 | 0.76 | 0.02 |
| 760 | 179.6 | 16.229 | 0.76 | 0.01 |
| 800 | 189.2 | 16.132 | 0.77 | 0.03 |
| 840 | 210.9 | 16.641 | 0.67 | 0.07 |
| 880 | 225.2 | 16.852 | 0.57 | 0.07 |
| 920 | 241.7 | 16.824 | 0.52 | 0.10 |
| 960 | 267.8 | 17.437 | 0.33 | 0.26 |
| 1000 | 304.2 | 18.237 | 0.18 | 0.88 |
| 1040 | 322.6 | 19.493 | 0.05 | 1.78 |
| 1080 | 354.0 | 21.155 | 0.03 | 2.97 |
| 1120 | 362.5 | 21.999 | 0.01 | 5.40 |
| 1160 | 377.7 | 22.722 | 0.00 | 8.74 |
| 1200 | 391.3 | 23.209 | -0.01 | 12.89 |

Another run, with the order's mean over the atoms, and the least move among the elements:

| T (K) | Enthalpy (meV/atom) | V (Å³/atom) | Mean order | Move |
| --- | --- | --- | --- | --- |
| 120 | 0.0 | 15.134 | 0.97 | 0.00 |
| 160 | 9.4 | 15.142 | 0.96 | 0.00 |
| 200 | 20.5 | 15.185 | 0.95 | 0.00 |
| 240 | 31.7 | 15.297 | 0.94 | 0.00 |
| 280 | 39.9 | 15.264 | 0.93 | 0.00 |
| 320 | 51.3 | 15.430 | 0.93 | 0.00 |
| 360 | 62.1 | 15.486 | 0.91 | 0.00 |
| 400 | 73.6 | 15.523 | 0.91 | 0.00 |
| 440 | 85.6 | 15.499 | 0.89 | 0.00 |
| 480 | 95.8 | 15.694 | 0.86 | 0.00 |
| 520 | 108.7 | 15.629 | 0.86 | 0.00 |
| 560 | 116.3 | 15.628 | 0.86 | 0.00 |
| 600 | 131.0 | 15.872 | 0.82 | 0.01 |
| 640 | 143.4 | 15.806 | 0.82 | 0.01 |
| 680 | 147.3 | 15.908 | 0.83 | 0.01 |
| 720 | 170.0 | 16.458 | 0.73 | 0.03 |
| 760 | 174.8 | 16.347 | 0.77 | 0.01 |
| 800 | 187.1 | 16.152 | 0.76 | 0.05 |
| 840 | 198.6 | 16.319 | 0.76 | 0.01 |
| 880 | 219.9 | 16.452 | 0.65 | 0.02 |
| 920 | 236.7 | 16.961 | 0.61 | 0.02 |
| 960 | 260.4 | 17.170 | 0.44 | 0.30 |
| 1000 | 272.0 | 17.450 | 0.37 | 0.28 |
| 1040 | 300.3 | 17.921 | 0.28 | 0.94 |
| 1080 | 318.8 | 18.666 | 0.15 | 0.96 |
| 1120 | 348.8 | 20.160 | 0.05 | 3.17 |
| 1160 | 356.4 | 21.530 | 0.05 | 5.78 |
| 1200 | 381.3 | 22.771 | -0.01 | 7.95 |
| 1240 | 410.3 | 23.556 | 0.01 | 9.74 |
| 1280 | 412.8 | 24.455 | -0.01 | 16.88 |

Read in the same way, the runs give:

| Run | Order lost (K) | Flows (K) |
| --- | --- | --- |
| 1 | 1040 | 1080 |
| 2 | 1000 | 1040 |
| 3 | 1080 | 1120 |

Over 3 independent heating runs the order was lost at 1040 ± 23 K. That error is the runs' scatter, and leaves out the potential's own. It is the standard error of the mean, or half the step between rows if that is larger.

### The crystal beside its own melt

A second copy of the box was melted, and cooled to 800 K. That melt and the crystal were each followed there for 8 ps at zero pressure. The enthalpy is from the crystal at rest. Errors are from five blocks, and are doubled, since blocks so short are correlated.

|  | Enthalpy (meV/atom) | V (Å³/atom) |
| --- | --- | --- |
| Crystal | 231.0 ± 4.2 | 16.645 ± 0.088 |
| Melt | 286.5 ± 3.0 | 19.413 ± 0.188 |

So the heat of melting at that temperature is 286.5 − 231.0 = 56 ± 5 meV per atom, and the volume changes by 19.413/16.645 − 1 = 17%. A melt that is thick at that temperature may not have had time to settle, which those errors leave out.

A surface takes away the barrier to melting, so such a melt was stacked on a slab of the crystal 28.5 Å thick, cut across the a axis where that leaves the least dipole. That gave 1008 atoms, 46.3 Å long, with two interfaces of 384 Å². Copies settled for 4 ps at each temperature and then ran for 40 ps at zero pressure. Melting takes up heat and freezing gives it out, so the enthalpy shows which side grows. The table has it in meV per atom, from the mean of each run's first three values.

| Time (ps) | 630 K | 710 K | 780 K | 860 K | 940 K | 1020 K |
| --- | --- | --- | --- | --- | --- | --- |
| 1 | -1.1 | -2.4 | -1.9 | -4.6 | -7.5 | -6.7 |
| 3 | -0.1 | 4.0 | -0.2 | 2.9 | 0.5 | 0.5 |
| 5 | 1.2 | -1.6 | 2.1 | 1.6 | 7.0 | 6.1 |
| 7 | -2.9 | 3.9 | 1.8 | 5.6 | 10.7 | 11.0 |
| 9 | 1.4 | 6.2 | -0.3 | 7.1 | 11.7 | 3.0 |
| 11 | -2.5 | 0.0 | -0.3 | 9.7 | 10.8 | 11.2 |
| 13 | -9.3 | 3.3 | 8.1 | 7.8 | 14.4 | 15.6 |
| 15 | -3.5 | 0.2 | 7.9 | 12.7 | 18.1 | 21.2 |
| 17 | -5.4 | 5.3 | 4.9 | 19.5 | 22.6 | 20.5 |
| 19 | -2.6 | 7.1 | 13.6 | 23.5 | 23.7 | 25.7 |
| 21 | -2.4 | 9.7 | 16.1 | 20.0 | 23.0 | 20.4 |
| 23 | -2.5 | 6.0 | 17.8 | 25.4 | 28.4 | 23.4 |
| 25 | 0.2 | 10.6 | 19.2 | 21.9 | 29.5 | 25.4 |
| 27 | 0.0 | 10.6 | 14.9 | 20.6 | 29.8 | 21.1 |
| 29 | 0.4 | 13.7 | 16.7 | 23.3 | 34.2 | 27.9 |
| 31 | 4.0 | 10.5 | 16.4 | 23.3 | 34.1 | 26.4 |
| 33 | -3.8 | 8.4 | 15.1 | 25.2 | 29.8 | 23.8 |
| 35 | -4.0 | 13.3 | 19.3 | 25.4 | 31.0 | 31.3 |
| 37 | -3.4 | 13.4 | 21.3 | 23.3 | 33.3 | 28.5 |
| 39 | -3.4 | 11.4 | 22.5 | 24.0 | 35.5 | 29.9 |

The mean of the last three values, over the heat of melting of 56 meV per atom, is the run's rise, which is about the share of the box that melted between those times. It misses what melted sooner, so it can be small in a hot run whose slab has gone. Its error is from the scatter between successive values, taken 1.6 times since they are correlated. The table also gives the share of each element's atoms in the slab that ended within 1.5 Å of where they began, and the share of the melt's atoms within 0.7 Å of the crystal's lattice, carried on beyond its faces, at the start and at the end. A run melts if its rise is over 6% and over twice its error. If instead no element kept 30% of its places, its slab counts as gone, by melting while it settled, provided that a colder run melted. Otherwise it has only left its places, as sliding would do too. It grows if half the melt ends on the lattice, or if the enthalpy fell by 6% and the share on the lattice rose by 10 points, since a cold melt also gives out heat by relaxing.

| T (K) | Rise (%) | F kept (%) | Ga kept (%) | Sb kept (%) | Melt on the lattice (%) | Verdict |
| --- | --- | --- | --- | --- | --- | --- |
| 630 | -7 ± 6 | 81 | 96 | 87 | 5 to 6 | steady |
| 710 | 23 ± 6 | 44 | 79 | 65 | 6 to 5 | melts |
| 780 | 38 ± 5 | 13 | 31 | 26 | 7 to 6 | melts |
| 860 | 44 ± 5 | 1 | 2 | 2 | 5 to 2 | melts |
| 940 | 60 ± 5 | 1 | 0 | 2 | 5 to 5 | melts |
| 1020 | 54 ± 8 | 1 | 0 | 2 | 5 to 5 | melts |

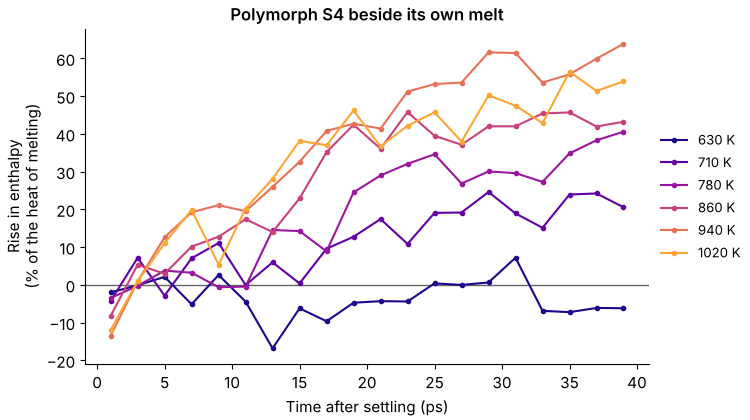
The enthalpy of a box of polymorph S4 and its melt against time, at 6 temperatures, from each run's start and as a share of the heat of melting. A rising line is melting, and a falling one is growth or a relaxing melt. A level line is a slab that neither melts nor grows, or one that has already gone.

Beside its own melt it melted from 710 K, and at 630 K did not clearly melt in 40 ps. It was never seen to grow, so the melting point may be well below 710 K, and below runs in which the slab stood. A complex crystal grows far more slowly than it melts, and a slab this thin can melt a little below the bulk. This is melting to a liquid of the same composition, and a real sample may first split into other compounds, which takes longer than any of these runs.

### Runs at fixed temperatures

Independent runs began from the crystal at rest. Each settled for 10 ps and was measured for 20 ps at zero pressure, and then ran for 20 ps in its mean cell with a weak thermostat, so that the vibrations are undisturbed. The temperatures were chosen from the runs above. The enthalpy is measured from the crystal at rest, and errors are from five blocks.

| T set (K) | T found (K) | Enthalpy (meV/atom) | V (Å³/atom) | a (Å) | b (Å) | c (Å) | α (°) | β (°) | γ (°) |
| --- | --- | --- | --- | --- | --- | --- | --- | --- | --- |
| 300 | 301 | 79.4 ± 0.5 | 15.397 ± 0.024 | 4.803 ± 0.006 | 9.059 ± 0.018 | 10.341 ± 0.009 | 98.01 ± 0.30 | 101.76 ± 0.17 | 96.80 ± 0.31 |
| 400 | 400 | 105.9 ± 0.6 | 15.471 ± 0.030 | 4.817 ± 0.009 | 9.073 ± 0.012 | 10.354 ± 0.021 | 97.59 ± 0.23 | 102.19 ± 0.15 | 96.91 ± 0.17 |
| 475 | 472 | 126.0 ± 1.4 | 15.649 ± 0.055 | 4.859 ± 0.020 | 9.092 ± 0.003 | 10.377 ± 0.016 | 98.17 ± 0.18 | 102.22 ± 0.27 | 96.78 ± 0.16 |
| 550 | 558 | 150.1 ± 0.9 | 15.816 ± 0.059 | 4.834 ± 0.011 | 9.154 ± 0.018 | 10.480 ± 0.017 | 98.81 ± 0.16 | 102.20 ± 0.29 | 96.32 ± 0.34 |
| 650 | 650 | 178.4 ± 1.0 | 16.229 ± 0.032 | 4.825 ± 0.010 | 9.201 ± 0.014 | 10.823 ± 0.031 | 101.59 ± 0.10 | 101.62 ± 0.22 | 96.94 ± 0.12 |

A run that is still changing shows a drift. These are successive tenths of each measured stretch, as the enthalpy in meV per atom and V in Å³ per atom.

| Tenth | 300 K | 400 K | 475 K | 550 K | 650 K |
| --- | --- | --- | --- | --- | --- |
| 1 | 77.8, 15.389 | 109.2, 15.528 | 128.3, 15.754 | 153.8, 15.855 | 178.9, 16.215 |
| 2 | 78.1, 15.259 | 102.2, 15.485 | 128.5, 15.863 | 149.8, 15.849 | 178.1, 16.325 |
| 3 | 80.4, 15.332 | 105.7, 15.560 | 128.2, 15.656 | 151.8, 15.885 | 181.6, 16.269 |
| 4 | 80.4, 15.418 | 110.0, 15.484 | 128.4, 15.737 | 148.5, 15.861 | 181.6, 16.266 |
| 5 | 82.7, 15.370 | 108.4, 15.578 | 122.7, 15.603 | 153.1, 16.092 | 177.7, 16.340 |
| 6 | 77.9, 15.417 | 104.2, 15.467 | 120.0, 15.439 | 151.0, 15.878 | 174.8, 16.261 |
| 7 | 77.5, 15.418 | 105.3, 15.451 | 120.2, 15.449 | 149.9, 15.702 | 176.9, 16.114 |
| 8 | 79.5, 15.445 | 105.3, 15.413 | 128.7, 15.606 | 148.0, 15.715 | 175.4, 16.242 |
| 9 | 80.2, 15.504 | 105.3, 15.383 | 131.1, 15.705 | 147.7, 15.595 | 183.0, 16.159 |
| 10 | 79.3, 15.417 | 103.5, 15.364 | 123.4, 15.681 | 147.2, 15.728 | 176.5, 16.104 |

Straight lines were put through the runs at 300, 400, 475, 550 and 650 K. They take the two coldest runs, and further ones for as long as the framework stands, no element diffuses and the relaxed frame stays within 3 meV per atom of the coldest's (below). A line's slope is Σ (T − T̄) y / Σ (T − T̄)², where T is the temperature found and Σ (T − T̄)² = 73417 K². With y = ln V, the volume's expansion is 10.911/73417 = 149 ± 25 × 10⁻⁶/K. The same for a, b and c gives 14 ± 16, 47 ± 7 and 121 ± 42 × 10⁻⁶/K. With y the enthalpy in meV, the heat capacity is 20786/73417 = 0.2831 meV/K per atom, or 3.29 ± 0.05 k. The errors are from the blocks' errors, or from the points' scatter about the line where that is larger. These are means over that range with classical nuclei, and a classical harmonic crystal has exactly 3 k.

### Whether it survives

The last frame of each run was relaxed at 0 K, cell and all. A crystal that only vibrated returns to its starting energy, one that gathered defects ends above it, and an end below it is a lower structure or distortion that this box can hold. The framework counts as standing if the order's mean over the atoms is over 0.2 and some element's is over 0.3.

| T (K) | F order | Ga order | Sb order | Mean order | Relaxed energy (meV/atom) | Relaxed V (Å³/atom) | Atoms off their sites |
| --- | --- | --- | --- | --- | --- | --- | --- |
| 300 | 0.92 | 0.98 | 0.96 | 0.93 | 0.0 | 14.996 | 0 |
| 400 | 0.89 | 0.98 | 0.95 | 0.90 | 0.0 | 15.002 | 0 |
| 475 | 0.85 | 0.97 | 0.94 | 0.88 | 0.0 | 15.006 | 0 |
| 550 | 0.82 | 0.96 | 0.91 | 0.84 | 0.0 | 15.008 | 0 |
| 650 | 0.71 | 0.93 | 0.79 | 0.74 | 0.0 | 15.001 | 0 |

The framework stood for 50 ps at 300, 400, 475, 550 and 650 K. Relaxed at 0 K, the last frame from 300, 400, 475, 550 and 650 K returned to the starting structure. No element's own diffusion was resolved while the framework stood.

### Thermal motion

The atoms' paths were followed over the last 40 ps of each run.

The mean squared displacement of F, in Å²:

| Time (ps) | 300 K | 400 K | 475 K | 550 K | 650 K |
| --- | --- | --- | --- | --- | --- |
| 0.05 | 0.053 | 0.071 | 0.086 | 0.100 | 0.118 |
| 0.10 | 0.107 | 0.144 | 0.174 | 0.206 | 0.247 |
| 0.15 | 0.139 | 0.187 | 0.230 | 0.274 | 0.337 |
| 0.25 | 0.172 | 0.233 | 0.291 | 0.356 | 0.464 |
| 0.45 | 0.169 | 0.236 | 0.292 | 0.362 | 0.516 |
| 0.75 | 0.157 | 0.213 | 0.271 | 0.338 | 0.509 |
| 1.35 | 0.141 | 0.200 | 0.257 | 0.315 | 0.505 |
| 2.30 | 0.142 | 0.200 | 0.249 | 0.321 | 0.551 |
| 4.00 | 0.157 | 0.216 | 0.270 | 0.327 | 0.543 |
| 6.00 | 0.145 | 0.210 | 0.259 | 0.338 | 0.581 |
| 8.00 | 0.150 | 0.201 | 0.260 | 0.335 | 0.592 |
| 10.00 | 0.146 | 0.201 | 0.256 | 0.331 | 0.602 |
| 12.00 | 0.146 | 0.202 | 0.248 | 0.332 | 0.609 |
| 14.00 | 0.150 | 0.206 | 0.253 | 0.326 | 0.632 |
| 16.00 | 0.149 | 0.201 | 0.274 | 0.334 | 0.627 |

The mean squared displacement of Ga, in Å²:

| Time (ps) | 300 K | 400 K | 475 K | 550 K | 650 K |
| --- | --- | --- | --- | --- | --- |
| 0.05 | 0.016 | 0.021 | 0.026 | 0.030 | 0.035 |
| 0.10 | 0.030 | 0.040 | 0.049 | 0.058 | 0.068 |
| 0.15 | 0.039 | 0.051 | 0.064 | 0.076 | 0.090 |
| 0.25 | 0.052 | 0.069 | 0.085 | 0.103 | 0.124 |
| 0.45 | 0.057 | 0.080 | 0.096 | 0.117 | 0.149 |
| 0.75 | 0.055 | 0.072 | 0.093 | 0.114 | 0.145 |
| 1.35 | 0.049 | 0.068 | 0.095 | 0.107 | 0.156 |
| 2.30 | 0.048 | 0.063 | 0.076 | 0.103 | 0.171 |
| 4.00 | 0.056 | 0.074 | 0.095 | 0.108 | 0.150 |
| 6.00 | 0.051 | 0.072 | 0.090 | 0.100 | 0.178 |
| 8.00 | 0.051 | 0.068 | 0.080 | 0.103 | 0.169 |
| 10.00 | 0.050 | 0.063 | 0.085 | 0.108 | 0.181 |
| 12.00 | 0.046 | 0.067 | 0.080 | 0.110 | 0.165 |
| 14.00 | 0.050 | 0.066 | 0.086 | 0.114 | 0.188 |
| 16.00 | 0.047 | 0.073 | 0.094 | 0.106 | 0.173 |

The mean squared displacement of Sb, in Å²:

| Time (ps) | 300 K | 400 K | 475 K | 550 K | 650 K |
| --- | --- | --- | --- | --- | --- |
| 0.05 | 0.013 | 0.017 | 0.020 | 0.024 | 0.028 |
| 0.10 | 0.039 | 0.052 | 0.062 | 0.075 | 0.088 |
| 0.15 | 0.068 | 0.091 | 0.107 | 0.132 | 0.156 |
| 0.25 | 0.106 | 0.144 | 0.173 | 0.214 | 0.263 |
| 0.45 | 0.108 | 0.152 | 0.185 | 0.232 | 0.319 |
| 0.75 | 0.095 | 0.129 | 0.156 | 0.207 | 0.308 |
| 1.35 | 0.080 | 0.117 | 0.146 | 0.180 | 0.281 |
| 2.30 | 0.081 | 0.114 | 0.141 | 0.186 | 0.313 |
| 4.00 | 0.094 | 0.128 | 0.156 | 0.188 | 0.288 |
| 6.00 | 0.087 | 0.122 | 0.143 | 0.202 | 0.313 |
| 8.00 | 0.088 | 0.116 | 0.148 | 0.190 | 0.322 |
| 10.00 | 0.090 | 0.115 | 0.144 | 0.193 | 0.326 |
| 12.00 | 0.087 | 0.114 | 0.142 | 0.189 | 0.326 |
| 14.00 | 0.086 | 0.119 | 0.139 | 0.198 | 0.326 |
| 16.00 | 0.087 | 0.115 | 0.159 | 0.190 | 0.325 |

U is the variance of an atom's position along one direction, for the atoms that kept to one site, with their mean position over each picosecond within 1 Å of it, and B = 8π²U is the thermal factor that diffraction would measure. Their errors are from the scatter among copies of one site, and from how far the run was off its temperature, and are doubled, since the copies don't move independently. The counts and the furthest move compare an atom's mean position in the last picosecond with that in the first, so they leave out vibration and fast turning. D is a sixth of the slope of the mean squared displacement, between a tenth and four tenths of the run. It is resolved if it's over three times its error, from resampling the atoms, and ten atoms went beyond 2 Å, or if it's over twice its error and five went beyond 6 Å. The element then diffuses if two went beyond 6 Å, and otherwise D is an upper limit. Short of that, it changes place if any atom went beyond 2 Å, and strays if over a quarter of its atoms didn't keep to one site. Otherwise it vibrates, off its site if half its atoms ended over 0.5 Å from any.

| T (K) | Element | Atoms | Kept one site | Median from a site (Å) | U (Å²) | B (Å²) | Over 2 Å | Over 6 Å | Furthest (Å) | D (cm²/s) | Verdict |
| --- | --- | --- | --- | --- | --- | --- | --- | --- | --- | --- | --- |
| 300 | F | 252 | 252 | 0.07 | 0.0247 ± 0.0003 | 1.95 ± 0.02 | 0 | 0 | 0.2 | not resolved | vibrates |
| 300 | Ga | 24 | 24 | 0.05 | 0.0083 ± 0.0001 | 0.66 ± 0.01 | 0 | 0 | 0.1 | not resolved | vibrates |
| 300 | Sb | 60 | 60 | 0.04 | 0.0145 ± 0.0002 | 1.14 ± 0.02 | 0 | 0 | 0.1 | not resolved | vibrates |
| 400 | F | 252 | 252 | 0.09 | 0.0340 ± 0.0003 | 2.68 ± 0.02 | 0 | 0 | 0.3 | not resolved | vibrates |
| 400 | Ga | 24 | 24 | 0.07 | 0.0111 ± 0.0002 | 0.88 ± 0.02 | 0 | 0 | 0.1 | not resolved | vibrates |
| 400 | Sb | 60 | 60 | 0.07 | 0.0200 ± 0.0003 | 1.58 ± 0.02 | 0 | 0 | 0.2 | not resolved | vibrates |
| 475 | F | 252 | 252 | 0.14 | 0.0437 ± 0.0007 | 3.45 ± 0.06 | 0 | 0 | 0.6 | not resolved | vibrates |
| 475 | Ga | 24 | 24 | 0.12 | 0.0149 ± 0.0003 | 1.18 ± 0.02 | 0 | 0 | 0.3 | not resolved | vibrates |
| 475 | Sb | 60 | 60 | 0.10 | 0.0251 ± 0.0005 | 1.98 ± 0.04 | 0 | 0 | 0.4 | not resolved | vibrates |
| 550 | F | 252 | 244 | 0.14 | 0.0524 ± 0.0016 | 4.14 ± 0.12 | 0 | 0 | 0.6 | not resolved | vibrates |
| 550 | Ga | 24 | 24 | 0.11 | 0.0176 ± 0.0006 | 1.39 ± 0.05 | 0 | 0 | 0.2 | not resolved | vibrates |
| 550 | Sb | 60 | 60 | 0.11 | 0.0316 ± 0.0011 | 2.49 ± 0.08 | 0 | 0 | 0.3 | not resolved | vibrates |
| 650 | F | 252 | 203 | 0.20 | 0.0737 ± 0.0012 | 5.82 ± 0.09 | 3 | 0 | 3.0 | not resolved | changes place |
| 650 | Ga | 24 | 24 | 0.12 | 0.0293 ± 0.0010 | 2.31 ± 0.08 | 0 | 0 | 0.4 | not resolved | vibrates |
| 650 | Sb | 60 | 53 | 0.20 | 0.0488 ± 0.0019 | 3.85 ± 0.15 | 0 | 0 | 0.9 | not resolved | vibrates |

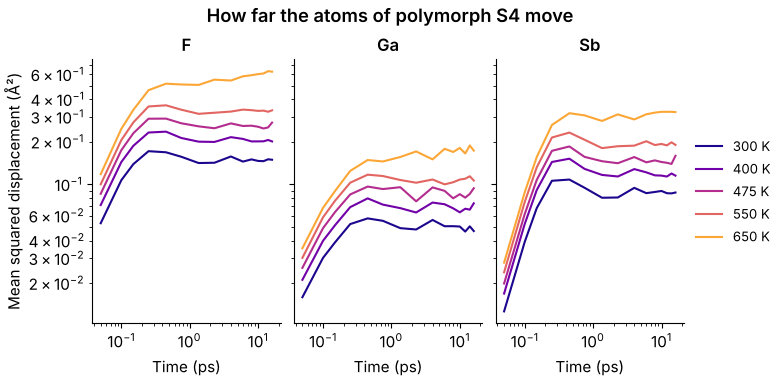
Each element's mean squared displacement against time in polymorph S4, with no defects put in. A level line is bounded motion, such as vibration or a group's turning, and one that keeps rising is hopping, diffusion or the sliding of layers or chains.

### Radial distributions

g(r) is the density of one element's atoms at a distance r from another's, over their mean density. It was gathered in the mean cell in steps of 0.05 Å, and is printed in steps of 0.1 Å from the first that isn't empty.

At 300 K:

| r (Å) | F–F | F–Ga | F–Sb | Ga–Ga | Ga–Sb | Sb–Sb |
| --- | --- | --- | --- | --- | --- | --- |
| 1.75 | 0 | 1.37 | 0 | 0 | 0 | 0 |
| 1.85 | 0 | 14.96 | 3.27 | 0 | 0 | 0 |
| 1.95 | 0 | 9.86 | 5.69 | 0 | 0 | 0 |
| 2.05 | 0 | 1.17 | 1.93 | 0 | 0 | 0 |
| 2.15 | 0 | 0.04 | 3.03 | 0 | 0 | 0 |
| 2.25 | 0.01 | 0 | 1.50 | 0 | 0 | 0 |
| 2.35 | 0.20 | 0 | 0.44 | 0 | 0 | 0 |
| 2.45 | 0.74 | 0 | 0.08 | 0 | 0 | 0 |
| 2.55 | 2.17 | 0 | 0.13 | 0 | 0 | 0 |
| 2.65 | 3.47 | 0 | 0.31 | 0 | 0 | 0 |
| 2.75 | 3.20 | 0 | 0.46 | 0 | 0 | 0 |
| 2.85 | 2.35 | 0 | 0.64 | 0.77 | 0 | 0 |
| 2.95 | 1.74 | 0 | 0.80 | 9.06 | 0 | 0 |
| 3.05 | 1.33 | 0.02 | 0.97 | 8.62 | 0 | 0 |
| 3.15 | 1.01 | 0.10 | 1.16 | 0.67 | 0 | 0 |
| 3.25 | 0.73 | 0.32 | 1.10 | 0 | 0 | 0 |
| 3.35 | 0.52 | 0.73 | 1.00 | 0 | 0.05 | 0 |
| 3.45 | 0.41 | 1.42 | 0.89 | 0 | 0.61 | 0 |
| 3.55 | 0.38 | 1.90 | 0.76 | 0.04 | 2.06 | 0 |
| 3.65 | 0.53 | 1.78 | 0.71 | 1.85 | 2.75 | 0 |
| 3.75 | 0.78 | 1.18 | 0.69 | 6.52 | 2.70 | 0 |
| 3.85 | 0.71 | 0.74 | 0.78 | 3.44 | 2.56 | 0.10 |
| 3.95 | 0.62 | 0.63 | 0.83 | 0.24 | 2.64 | 0.52 |
| 4.05 | 0.64 | 0.98 | 0.87 | 0 | 1.91 | 1.38 |
| 4.15 | 0.76 | 1.76 | 0.88 | 0 | 0.99 | 2.31 |
| 4.25 | 0.84 | 2.37 | 0.98 | 0 | 0.41 | 2.18 |
| 4.35 | 0.83 | 2.54 | 1.11 | 0.01 | 0.71 | 1.89 |
| 4.45 | 0.88 | 2.24 | 1.21 | 0 | 0.93 | 2.52 |
| 4.55 | 1.11 | 1.52 | 1.34 | 0.31 | 0.91 | 2.99 |
| 4.65 | 1.36 | 0.98 | 1.33 | 1.96 | 0.61 | 3.31 |
| 4.75 | 1.56 | 0.66 | 1.24 | 4.90 | 0.67 | 3.55 |
| 4.85 | 1.65 | 0.47 | 1.13 | 5.29 | 1.02 | 3.00 |
| 4.95 | 1.52 | 0.31 | 1.06 | 2.11 | 1.71 | 2.02 |
| 5.05 | 1.38 | 0.24 | 1.04 | 0.27 | 1.94 | 1.27 |
| 5.15 | 1.25 | 0.24 | 0.95 | 0.01 | 1.68 | 0.94 |
| 5.25 | 1.17 | 0.26 | 0.90 | 0 | 1.45 | 0.80 |
| 5.35 | 1.08 | 0.34 | 0.87 | 0 | 1.14 | 0.66 |
| 5.45 | 0.91 | 0.46 | 0.89 | 0 | 0.94 | 0.45 |
| 5.55 | 0.80 | 0.89 | 0.96 | 0 | 1.04 | 0.36 |
| 5.65 | 0.73 | 1.29 | 1.05 | 0 | 1.26 | 0.33 |
| 5.75 | 0.69 | 1.32 | 1.07 | 0 | 1.30 | 0.28 |
| 5.85 | 0.73 | 1.33 | 1.05 | 0 | 1.03 | 0.32 |
| 5.95 | 0.82 | 1.47 | 1.06 | 0 | 0.44 | 0.48 |

At 400 K:

| r (Å) | F–F | F–Ga | F–Sb | Ga–Ga | Ga–Sb | Sb–Sb |
| --- | --- | --- | --- | --- | --- | --- |
| 1.75 | 0 | 2.27 | 0.01 | 0 | 0 | 0 |
| 1.85 | 0 | 13.63 | 3.46 | 0 | 0 | 0 |
| 1.95 | 0 | 9.70 | 5.48 | 0 | 0 | 0 |
| 2.05 | 0 | 1.66 | 2.10 | 0 | 0 | 0 |
| 2.15 | 0 | 0.20 | 2.65 | 0 | 0 | 0 |
| 2.25 | 0.03 | 0.02 | 1.55 | 0 | 0 | 0 |
| 2.35 | 0.24 | 0 | 0.54 | 0 | 0 | 0 |
| 2.45 | 0.88 | 0 | 0.17 | 0 | 0 | 0 |
| 2.55 | 2.20 | 0 | 0.17 | 0 | 0 | 0 |
| 2.65 | 3.29 | 0 | 0.28 | 0 | 0 | 0 |
| 2.75 | 3.04 | 0 | 0.49 | 0 | 0 | 0 |
| 2.85 | 2.35 | 0 | 0.66 | 0.87 | 0 | 0 |
| 2.95 | 1.66 | 0 | 0.82 | 8.18 | 0 | 0 |
| 3.05 | 1.26 | 0.03 | 0.99 | 8.80 | 0 | 0 |
| 3.15 | 1.03 | 0.14 | 1.03 | 1.23 | 0 | 0 |
| 3.25 | 0.78 | 0.36 | 1.02 | 0 | 0.01 | 0 |
| 3.35 | 0.61 | 0.75 | 0.93 | 0 | 0.06 | 0 |
| 3.45 | 0.47 | 1.35 | 0.87 | 0 | 0.67 | 0 |
| 3.55 | 0.45 | 1.66 | 0.79 | 0.07 | 1.85 | 0 |
| 3.65 | 0.59 | 1.66 | 0.79 | 2.32 | 2.41 | 0 |
| 3.75 | 0.76 | 1.24 | 0.75 | 6.61 | 2.84 | 0.01 |
| 3.85 | 0.70 | 0.90 | 0.81 | 2.69 | 2.73 | 0.12 |
| 3.95 | 0.62 | 0.80 | 0.86 | 0.46 | 2.62 | 0.47 |
| 4.05 | 0.63 | 1.09 | 0.87 | 0.04 | 1.98 | 1.34 |
| 4.15 | 0.76 | 1.72 | 0.95 | 0 | 1.06 | 2.25 |
| 4.25 | 0.84 | 2.28 | 0.99 | 0 | 0.55 | 2.24 |
| 4.35 | 0.84 | 2.32 | 1.06 | 0.02 | 0.67 | 2.14 |
| 4.45 | 0.94 | 2.09 | 1.22 | 0.04 | 0.83 | 2.48 |
| 4.55 | 1.11 | 1.60 | 1.29 | 0.54 | 0.90 | 2.98 |
| 4.65 | 1.30 | 1.02 | 1.31 | 1.73 | 0.68 | 3.23 |
| 4.75 | 1.47 | 0.73 | 1.22 | 4.22 | 0.74 | 3.05 |
| 4.85 | 1.53 | 0.52 | 1.13 | 4.77 | 1.13 | 2.86 |
| 4.95 | 1.49 | 0.37 | 1.08 | 2.75 | 1.49 | 2.08 |
| 5.05 | 1.39 | 0.26 | 0.99 | 0.65 | 1.79 | 1.58 |
| 5.15 | 1.27 | 0.28 | 0.97 | 0.12 | 1.55 | 1.17 |
| 5.25 | 1.18 | 0.31 | 0.90 | 0.01 | 1.37 | 0.87 |
| 5.35 | 1.07 | 0.36 | 0.89 | 0 | 1.25 | 0.65 |
| 5.45 | 0.96 | 0.50 | 0.90 | 0 | 1.07 | 0.42 |
| 5.55 | 0.84 | 0.87 | 0.97 | 0 | 1.09 | 0.36 |
| 5.65 | 0.74 | 1.20 | 0.99 | 0 | 1.24 | 0.33 |
| 5.75 | 0.74 | 1.28 | 1.04 | 0 | 1.24 | 0.34 |
| 5.85 | 0.77 | 1.29 | 1.08 | 0 | 0.98 | 0.35 |
| 5.95 | 0.81 | 1.40 | 1.05 | 0 | 0.54 | 0.40 |

At 475 K:

| r (Å) | F–F | F–Ga | F–Sb | Ga–Ga | Ga–Sb | Sb–Sb |
| --- | --- | --- | --- | --- | --- | --- |
| 1.65 | 0 | 0.02 | 0 | 0 | 0 | 0 |
| 1.75 | 0 | 2.55 | 0.03 | 0 | 0 | 0 |
| 1.85 | 0 | 13.20 | 3.50 | 0 | 0 | 0 |
| 1.95 | 0 | 9.37 | 5.46 | 0 | 0 | 0 |
| 2.05 | 0 | 2.22 | 2.26 | 0 | 0 | 0 |
| 2.15 | 0 | 0.33 | 2.45 | 0 | 0 | 0 |
| 2.25 | 0.05 | 0.03 | 1.55 | 0 | 0 | 0 |
| 2.35 | 0.30 | 0 | 0.60 | 0 | 0 | 0 |
| 2.45 | 1.03 | 0 | 0.25 | 0 | 0 | 0 |
| 2.55 | 2.18 | 0 | 0.21 | 0 | 0 | 0 |
| 2.65 | 3.02 | 0 | 0.32 | 0 | 0 | 0 |
| 2.75 | 2.90 | 0 | 0.45 | 0 | 0 | 0 |
| 2.85 | 2.32 | 0 | 0.61 | 0.95 | 0 | 0 |
| 2.95 | 1.70 | 0 | 0.79 | 8.12 | 0 | 0 |
| 3.05 | 1.31 | 0.04 | 0.91 | 8.33 | 0 | 0 |
| 3.15 | 1.04 | 0.11 | 0.97 | 1.63 | 0 | 0 |
| 3.25 | 0.82 | 0.31 | 0.96 | 0.22 | 0.02 | 0 |
| 3.35 | 0.66 | 0.70 | 0.96 | 0 | 0.06 | 0 |
| 3.45 | 0.54 | 1.18 | 0.87 | 0 | 0.60 | 0 |
| 3.55 | 0.50 | 1.51 | 0.81 | 0.11 | 1.75 | 0 |
| 3.65 | 0.61 | 1.65 | 0.79 | 2.17 | 2.30 | 0 |
| 3.75 | 0.73 | 1.38 | 0.82 | 6.05 | 2.89 | 0.02 |
| 3.85 | 0.68 | 1.06 | 0.82 | 3.10 | 3.01 | 0.14 |
| 3.95 | 0.62 | 0.94 | 0.85 | 0.73 | 2.50 | 0.47 |
| 4.05 | 0.66 | 1.22 | 0.93 | 0.09 | 1.90 | 1.28 |
| 4.15 | 0.73 | 1.60 | 0.96 | 0 | 1.02 | 2.03 |
| 4.25 | 0.81 | 2.05 | 1.03 | 0 | 0.70 | 2.38 |
| 4.35 | 0.86 | 2.27 | 1.08 | 0.02 | 0.66 | 2.19 |
| 4.45 | 0.95 | 2.17 | 1.19 | 0.01 | 0.73 | 2.49 |
| 4.55 | 1.08 | 1.59 | 1.27 | 0.48 | 0.86 | 2.74 |
| 4.65 | 1.23 | 1.06 | 1.26 | 1.35 | 0.80 | 2.97 |
| 4.75 | 1.39 | 0.80 | 1.19 | 3.07 | 0.84 | 2.98 |
| 4.85 | 1.47 | 0.52 | 1.14 | 4.51 | 1.00 | 2.78 |
| 4.95 | 1.50 | 0.41 | 1.08 | 3.28 | 1.36 | 2.20 |
| 5.05 | 1.41 | 0.31 | 1.01 | 1.52 | 1.65 | 1.78 |
| 5.15 | 1.31 | 0.30 | 0.95 | 0.48 | 1.60 | 1.31 |
| 5.25 | 1.22 | 0.30 | 0.90 | 0.05 | 1.59 | 0.93 |
| 5.35 | 1.09 | 0.35 | 0.91 | 0.01 | 1.21 | 0.67 |
| 5.45 | 0.97 | 0.50 | 0.90 | 0 | 1.23 | 0.53 |
| 5.55 | 0.88 | 0.80 | 0.95 | 0 | 1.13 | 0.41 |
| 5.65 | 0.80 | 1.14 | 0.99 | 0 | 1.18 | 0.37 |
| 5.75 | 0.76 | 1.20 | 1.02 | 0 | 1.21 | 0.35 |
| 5.85 | 0.77 | 1.25 | 1.06 | 0 | 1.02 | 0.33 |
| 5.95 | 0.81 | 1.37 | 1.09 | 0 | 0.63 | 0.43 |

At 550 K:

| r (Å) | F–F | F–Ga | F–Sb | Ga–Ga | Ga–Sb | Sb–Sb |
| --- | --- | --- | --- | --- | --- | --- |
| 1.65 | 0 | 0.02 | 0 | 0 | 0 | 0 |
| 1.75 | 0 | 3.01 | 0.06 | 0 | 0 | 0 |
| 1.85 | 0 | 12.53 | 3.71 | 0 | 0 | 0 |
| 1.95 | 0 | 9.53 | 5.35 | 0 | 0 | 0 |
| 2.05 | 0 | 2.38 | 2.33 | 0 | 0 | 0 |
| 2.15 | 0 | 0.40 | 2.31 | 0 | 0 | 0 |
| 2.25 | 0.07 | 0.06 | 1.47 | 0 | 0 | 0 |
| 2.35 | 0.36 | 0.02 | 0.68 | 0 | 0 | 0 |
| 2.45 | 1.10 | 0.01 | 0.32 | 0 | 0 | 0 |
| 2.55 | 2.16 | 0 | 0.24 | 0 | 0 | 0 |
| 2.65 | 2.94 | 0 | 0.29 | 0 | 0 | 0 |
| 2.75 | 2.85 | 0 | 0.46 | 0 | 0 | 0 |
| 2.85 | 2.28 | 0 | 0.62 | 1.07 | 0 | 0 |
| 2.95 | 1.67 | 0.01 | 0.79 | 6.77 | 0 | 0 |
| 3.05 | 1.30 | 0.06 | 0.86 | 8.57 | 0 | 0 |
| 3.15 | 1.01 | 0.15 | 0.94 | 2.59 | 0 | 0 |
| 3.25 | 0.81 | 0.35 | 0.89 | 0.25 | 0.01 | 0 |
| 3.35 | 0.69 | 0.69 | 0.92 | 0.03 | 0.09 | 0 |
| 3.45 | 0.59 | 1.08 | 0.87 | 0.02 | 0.55 | 0 |
| 3.55 | 0.56 | 1.41 | 0.85 | 0.39 | 1.21 | 0 |
| 3.65 | 0.64 | 1.56 | 0.80 | 2.70 | 2.36 | 0.01 |
| 3.75 | 0.74 | 1.37 | 0.81 | 5.42 | 2.99 | 0.02 |
| 3.85 | 0.68 | 1.12 | 0.85 | 3.04 | 2.95 | 0.15 |
| 3.95 | 0.63 | 1.11 | 0.88 | 0.81 | 2.62 | 0.50 |
| 4.05 | 0.66 | 1.34 | 0.92 | 0.04 | 1.86 | 1.15 |
| 4.15 | 0.72 | 1.69 | 0.94 | 0.02 | 1.22 | 2.03 |
| 4.25 | 0.82 | 2.06 | 1.04 | 0 | 0.81 | 2.13 |
| 4.35 | 0.87 | 2.21 | 1.11 | 0 | 0.82 | 2.19 |
| 4.45 | 0.95 | 1.93 | 1.19 | 0.12 | 0.77 | 2.48 |
| 4.55 | 1.07 | 1.54 | 1.25 | 0.78 | 0.75 | 2.83 |
| 4.65 | 1.22 | 1.11 | 1.23 | 1.84 | 0.84 | 3.01 |
| 4.75 | 1.37 | 0.76 | 1.21 | 3.52 | 0.88 | 2.98 |
| 4.85 | 1.44 | 0.54 | 1.11 | 4.06 | 1.06 | 2.68 |
| 4.95 | 1.44 | 0.45 | 1.07 | 3.18 | 1.38 | 2.26 |
| 5.05 | 1.39 | 0.37 | 1.00 | 1.18 | 1.41 | 1.66 |
| 5.15 | 1.32 | 0.34 | 0.95 | 0.33 | 1.53 | 1.35 |
| 5.25 | 1.22 | 0.32 | 0.94 | 0.09 | 1.41 | 1.03 |
| 5.35 | 1.11 | 0.35 | 0.92 | 0 | 1.29 | 0.75 |
| 5.45 | 1.00 | 0.51 | 0.92 | 0 | 1.18 | 0.55 |
| 5.55 | 0.88 | 0.83 | 0.98 | 0 | 1.11 | 0.45 |
| 5.65 | 0.82 | 1.07 | 1.01 | 0 | 1.18 | 0.43 |
| 5.75 | 0.81 | 1.21 | 1.02 | 0 | 1.20 | 0.38 |
| 5.85 | 0.79 | 1.25 | 1.05 | 0 | 1.07 | 0.42 |
| 5.95 | 0.81 | 1.32 | 1.04 | 0 | 0.70 | 0.50 |

At 650 K:

| r (Å) | F–F | F–Ga | F–Sb | Ga–Ga | Ga–Sb | Sb–Sb |
| --- | --- | --- | --- | --- | --- | --- |
| 1.65 | 0 | 0.10 | 0 | 0 | 0 | 0 |
| 1.75 | 0 | 3.41 | 0.11 | 0 | 0 | 0 |
| 1.85 | 0 | 11.98 | 3.79 | 0 | 0 | 0 |
| 1.95 | 0 | 9.58 | 5.52 | 0 | 0 | 0 |
| 2.05 | 0 | 2.76 | 2.45 | 0 | 0 | 0 |
| 2.15 | 0.01 | 0.60 | 2.07 | 0 | 0 | 0 |
| 2.25 | 0.07 | 0.10 | 1.37 | 0 | 0 | 0 |
| 2.35 | 0.43 | 0.02 | 0.78 | 0 | 0 | 0 |
| 2.45 | 1.19 | 0.02 | 0.42 | 0 | 0 | 0 |
| 2.55 | 2.20 | 0 | 0.32 | 0 | 0 | 0 |
| 2.65 | 2.82 | 0 | 0.38 | 0 | 0 | 0 |
| 2.75 | 2.77 | 0 | 0.48 | 0.04 | 0 | 0 |
| 2.85 | 2.22 | 0 | 0.59 | 1.47 | 0 | 0 |
| 2.95 | 1.66 | 0.01 | 0.67 | 7.50 | 0 | 0 |
| 3.05 | 1.25 | 0.05 | 0.77 | 7.44 | 0 | 0 |
| 3.15 | 0.96 | 0.13 | 0.77 | 3.18 | 0 | 0 |
| 3.25 | 0.82 | 0.29 | 0.83 | 0.23 | 0 | 0 |
| 3.35 | 0.72 | 0.65 | 0.80 | 0.05 | 0.07 | 0 |
| 3.45 | 0.64 | 0.96 | 0.83 | 0.05 | 0.37 | 0 |
| 3.55 | 0.63 | 1.36 | 0.82 | 1.10 | 0.91 | 0 |
| 3.65 | 0.70 | 1.45 | 0.83 | 3.31 | 1.75 | 0.02 |
| 3.75 | 0.78 | 1.42 | 0.88 | 4.81 | 2.63 | 0.03 |
| 3.85 | 0.71 | 1.32 | 0.92 | 3.05 | 3.26 | 0.14 |
| 3.95 | 0.65 | 1.36 | 0.96 | 0.41 | 3.01 | 0.47 |
| 4.05 | 0.64 | 1.51 | 1.00 | 0.17 | 2.04 | 1.11 |
| 4.15 | 0.72 | 1.79 | 1.00 | 0 | 1.39 | 1.71 |
| 4.25 | 0.80 | 2.02 | 1.06 | 0.02 | 0.96 | 2.00 |
| 4.35 | 0.87 | 2.06 | 1.13 | 0.10 | 0.92 | 2.16 |
| 4.45 | 0.95 | 1.89 | 1.20 | 0.23 | 1.03 | 2.60 |
| 4.55 | 1.04 | 1.46 | 1.20 | 1.07 | 0.99 | 2.64 |
| 4.65 | 1.18 | 1.05 | 1.17 | 2.21 | 0.88 | 2.78 |
| 4.75 | 1.27 | 0.74 | 1.15 | 3.40 | 0.82 | 2.91 |
| 4.85 | 1.36 | 0.56 | 1.12 | 3.41 | 0.98 | 2.63 |
| 4.95 | 1.38 | 0.45 | 1.07 | 2.81 | 1.30 | 2.26 |
| 5.05 | 1.37 | 0.36 | 1.01 | 1.61 | 1.26 | 1.80 |
| 5.15 | 1.30 | 0.33 | 0.94 | 0.57 | 1.38 | 1.40 |
| 5.25 | 1.25 | 0.37 | 0.94 | 0.10 | 1.33 | 1.04 |
| 5.35 | 1.15 | 0.40 | 0.92 | 0.01 | 1.18 | 0.87 |
| 5.45 | 1.04 | 0.53 | 0.94 | 0 | 1.16 | 0.67 |
| 5.55 | 0.96 | 0.77 | 0.97 | 0 | 1.19 | 0.61 |
| 5.65 | 0.89 | 1.03 | 1.00 | 0 | 1.15 | 0.59 |
| 5.75 | 0.85 | 1.21 | 1.03 | 0 | 1.19 | 0.56 |
| 5.85 | 0.82 | 1.32 | 1.04 | 0 | 1.06 | 0.56 |
| 5.95 | 0.84 | 1.40 | 1.04 | 0 | 0.82 | 0.55 |

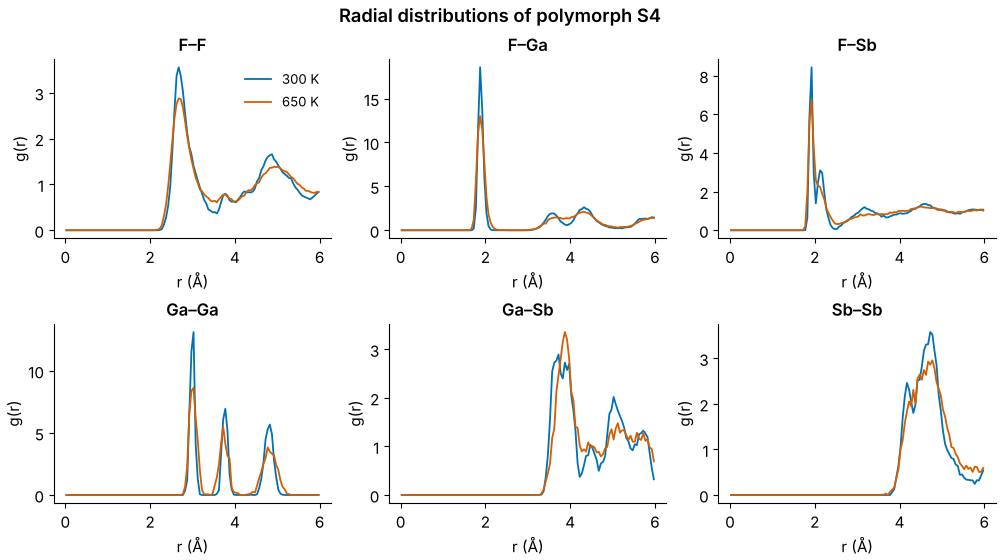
The radial distribution of each pair of elements in polymorph S4, at 300 and 650 K.

The number of neighbours is the integral of 4πr²ρ g(r) out to the minimum after the first peak, on the finer steps. A peak under 0.8 doesn't count, and a pair is left out unless g(r), smoothed, then falls to under 1 and under 0.6 of the peak within the range gathered.

| T (K) | Pair | Peak (Å) | Height | Minimum (Å) | Of the second round the first | Of the first round the second |
| --- | --- | --- | --- | --- | --- | --- |
| 300 | F–F | 2.68 | 3.6 | 3.55 | 8.92 | 8.92 |
| 400 | F–F | 2.68 | 3.4 | 3.55 | 8.90 | 8.90 |
| 475 | F–F | 2.68 | 3.2 | 3.55 | 8.86 | 8.86 |
| 550 | F–F | 2.68 | 3.0 | 3.55 | 8.76 | 8.76 |
| 650 | F–F | 2.68 | 2.9 | 3.55 | 8.53 | 8.53 |
| 300 | F–Ga | 1.88 | 18.6 | 2.40 | 0.57 | 6.00 |
| 400 | F–Ga | 1.88 | 15.9 | 2.45 | 0.57 | 6.00 |
| 475 | F–Ga | 1.88 | 14.4 | 2.55 | 0.57 | 6.00 |
| 550 | F–Ga | 1.88 | 14.0 | 2.60 | 0.57 | 6.00 |
| 650 | F–Ga | 1.88 | 13.0 | 2.70 | 0.57 | 6.00 |
| 300 | F–Sb | 1.93 | 8.4 | 2.50 | 0.95 | 4.01 |
| 400 | F–Sb | 1.93 | 7.5 | 2.55 | 0.96 | 4.03 |
| 475 | F–Sb | 1.93 | 6.9 | 2.55 | 0.96 | 4.03 |
| 550 | F–Sb | 1.93 | 6.8 | 2.60 | 0.97 | 4.07 |
| 650 | F–Sb | 1.93 | 6.7 | 2.60 | 0.97 | 4.07 |
| 300 | Ga–Ga | 3.03 | 13.1 | 3.35 | 1.00 | 1.00 |
| 400 | Ga–Ga | 3.03 | 10.7 | 3.35 | 1.00 | 1.00 |
| 475 | Ga–Ga | 2.98 | 9.8 | 3.40 | 1.00 | 1.00 |
| 550 | Ga–Ga | 3.03 | 9.6 | 3.40 | 1.00 | 1.00 |
| 650 | Ga–Ga | 3.03 | 8.6 | 3.40 | 1.00 | 1.00 |
| 300 | Ga–Sb | 3.73 | 2.9 | 4.30 | 3.54 | 1.42 |
| 400 | Ga–Sb | 3.78 | 2.9 | 4.30 | 3.57 | 1.43 |
| 475 | Ga–Sb | 3.88 | 3.3 | 4.35 | 3.62 | 1.45 |
| 550 | Ga–Sb | 3.73 | 3.2 | 4.55 | 4.04 | 1.62 |
| 650 | Ga–Sb | 3.88 | 3.4 | 4.75 | 4.61 | 1.84 |
| 300 | Sb–Sb | 4.73 | 3.6 | 5.80 | 9.81 | 9.81 |
| 400 | Sb–Sb | 4.67 | 3.3 | 5.70 | 9.67 | 9.67 |
| 475 | Sb–Sb | 4.73 | 3.0 | 5.80 | 9.80 | 9.80 |
| 550 | Sb–Sb | 4.67 | 3.1 | 5.80 | 9.75 | 9.75 |

### Vibrational spectra

Each element's spectrum is the power of the Fourier transform of its velocities, in overlapping windows of 4 ps, with the frequencies corrected for the time step. For comparison the 1008 harmonic modes of the same box were found at 0 K by finite displacements, up to 19.6 THz, and none is imaginary beyond 0.3i THz. The difference between the two is from expansion and anharmonic motion.

The spectrum of F in 1/THz, smoothed by a Gaussian of σ = 0.15 THz, up to 22.4 THz and without the empty rows:

| THz | Harmonic | 300 K | 400 K | 475 K | 550 K | 650 K |
| --- | --- | --- | --- | --- | --- | --- |
| 0.12 | 0.003 | 0.001 | 0.001 | 0.001 | 0.001 | 0.004 |
| 0.38 | 0.002 | 0.003 | 0.004 | 0.003 | 0.005 | 0.011 |
| 0.62 | 0.006 | 0.012 | 0.013 | 0.012 | 0.014 | 0.024 |
| 0.88 | 0.023 | 0.024 | 0.028 | 0.026 | 0.028 | 0.039 |
| 1.12 | 0.034 | 0.034 | 0.040 | 0.038 | 0.043 | 0.053 |
| 1.38 | 0.040 | 0.044 | 0.049 | 0.050 | 0.058 | 0.068 |
| 1.62 | 0.051 | 0.055 | 0.059 | 0.061 | 0.071 | 0.076 |
| 1.88 | 0.054 | 0.068 | 0.067 | 0.072 | 0.078 | 0.078 |
| 2.12 | 0.065 | 0.078 | 0.075 | 0.083 | 0.081 | 0.078 |
| 2.38 | 0.073 | 0.084 | 0.082 | 0.082 | 0.083 | 0.079 |
| 2.62 | 0.089 | 0.089 | 0.085 | 0.078 | 0.085 | 0.081 |
| 2.88 | 0.091 | 0.088 | 0.088 | 0.081 | 0.087 | 0.081 |
| 3.12 | 0.085 | 0.086 | 0.091 | 0.083 | 0.086 | 0.077 |
| 3.38 | 0.083 | 0.082 | 0.087 | 0.079 | 0.079 | 0.073 |
| 3.62 | 0.085 | 0.076 | 0.078 | 0.073 | 0.071 | 0.069 |
| 3.88 | 0.081 | 0.071 | 0.070 | 0.069 | 0.067 | 0.068 |
| 4.12 | 0.070 | 0.070 | 0.065 | 0.067 | 0.067 | 0.069 |
| 4.38 | 0.063 | 0.073 | 0.066 | 0.069 | 0.072 | 0.070 |
| 4.62 | 0.071 | 0.076 | 0.069 | 0.073 | 0.073 | 0.072 |
| 4.88 | 0.073 | 0.073 | 0.069 | 0.072 | 0.072 | 0.076 |
| 5.12 | 0.065 | 0.075 | 0.072 | 0.073 | 0.074 | 0.079 |
| 5.38 | 0.084 | 0.081 | 0.078 | 0.077 | 0.077 | 0.082 |
| 5.62 | 0.090 | 0.084 | 0.081 | 0.082 | 0.084 | 0.085 |
| 5.88 | 0.087 | 0.088 | 0.086 | 0.085 | 0.087 | 0.083 |
| 6.12 | 0.096 | 0.088 | 0.086 | 0.086 | 0.084 | 0.081 |
| 6.38 | 0.091 | 0.082 | 0.082 | 0.082 | 0.083 | 0.084 |
| 6.62 | 0.078 | 0.081 | 0.081 | 0.080 | 0.084 | 0.089 |
| 6.88 | 0.080 | 0.087 | 0.086 | 0.085 | 0.087 | 0.093 |
| 7.12 | 0.089 | 0.097 | 0.093 | 0.094 | 0.093 | 0.094 |
| 7.38 | 0.108 | 0.102 | 0.094 | 0.096 | 0.096 | 0.092 |
| 7.62 | 0.100 | 0.091 | 0.090 | 0.089 | 0.090 | 0.087 |
| 7.88 | 0.076 | 0.080 | 0.083 | 0.081 | 0.081 | 0.079 |
| 8.12 | 0.070 | 0.074 | 0.078 | 0.077 | 0.074 | 0.072 |
| 8.38 | 0.067 | 0.070 | 0.070 | 0.068 | 0.067 | 0.064 |
| 8.62 | 0.076 | 0.066 | 0.061 | 0.061 | 0.060 | 0.058 |
| 8.88 | 0.081 | 0.054 | 0.052 | 0.054 | 0.053 | 0.052 |
| 9.12 | 0.037 | 0.039 | 0.043 | 0.044 | 0.044 | 0.044 |
| 9.38 | 0.022 | 0.031 | 0.036 | 0.037 | 0.038 | 0.038 |
| 9.62 | 0.022 | 0.030 | 0.034 | 0.034 | 0.036 | 0.035 |
| 9.88 | 0.027 | 0.030 | 0.033 | 0.035 | 0.035 | 0.035 |
| 10.12 | 0.026 | 0.032 | 0.034 | 0.036 | 0.035 | 0.035 |
| 10.38 | 0.024 | 0.034 | 0.035 | 0.036 | 0.036 | 0.034 |
| 10.62 | 0.035 | 0.036 | 0.036 | 0.036 | 0.036 | 0.032 |
| 10.88 | 0.050 | 0.036 | 0.035 | 0.035 | 0.034 | 0.031 |
| 11.12 | 0.046 | 0.033 | 0.032 | 0.034 | 0.032 | 0.030 |
| 11.38 | 0.022 | 0.031 | 0.031 | 0.033 | 0.031 | 0.029 |
| 11.62 | 0.027 | 0.031 | 0.032 | 0.032 | 0.031 | 0.028 |
| 11.88 | 0.031 | 0.032 | 0.032 | 0.030 | 0.030 | 0.026 |
| 12.12 | 0.036 | 0.031 | 0.029 | 0.028 | 0.027 | 0.025 |
| 12.38 | 0.036 | 0.029 | 0.027 | 0.025 | 0.025 | 0.024 |
| 12.62 | 0.038 | 0.025 | 0.024 | 0.023 | 0.025 | 0.024 |
| 12.88 | 0.034 | 0.021 | 0.022 | 0.023 | 0.025 | 0.024 |
| 13.12 | 0.013 | 0.020 | 0.021 | 0.023 | 0.024 | 0.024 |
| 13.38 | 0.005 | 0.023 | 0.022 | 0.024 | 0.023 | 0.024 |
| 13.62 | 0.015 | 0.024 | 0.023 | 0.025 | 0.023 | 0.024 |
| 13.88 | 0.026 | 0.024 | 0.025 | 0.025 | 0.024 | 0.023 |
| 14.12 | 0.028 | 0.025 | 0.026 | 0.026 | 0.024 | 0.023 |
| 14.38 | 0.028 | 0.025 | 0.027 | 0.026 | 0.024 | 0.023 |
| 14.62 | 0.014 | 0.028 | 0.028 | 0.027 | 0.025 | 0.025 |
| 14.88 | 0.027 | 0.030 | 0.030 | 0.028 | 0.028 | 0.027 |
| 15.12 | 0.034 | 0.032 | 0.032 | 0.032 | 0.029 | 0.028 |
| 15.38 | 0.038 | 0.037 | 0.035 | 0.035 | 0.031 | 0.030 |
| 15.62 | 0.048 | 0.038 | 0.036 | 0.034 | 0.033 | 0.031 |
| 15.88 | 0.047 | 0.032 | 0.033 | 0.032 | 0.034 | 0.031 |
| 16.12 | 0.042 | 0.031 | 0.033 | 0.035 | 0.036 | 0.032 |
| 16.38 | 0.041 | 0.043 | 0.043 | 0.046 | 0.042 | 0.038 |
| 16.62 | 0.052 | 0.052 | 0.053 | 0.055 | 0.049 | 0.045 |
| 16.88 | 0.059 | 0.053 | 0.057 | 0.056 | 0.053 | 0.050 |
| 17.12 | 0.053 | 0.051 | 0.052 | 0.054 | 0.053 | 0.050 |
| 17.38 | 0.055 | 0.047 | 0.045 | 0.048 | 0.048 | 0.045 |
| 17.62 | 0.047 | 0.036 | 0.036 | 0.040 | 0.041 | 0.039 |
| 17.88 | 0.012 | 0.034 | 0.039 | 0.042 | 0.039 | 0.039 |
| 18.12 | 0.033 | 0.047 | 0.051 | 0.051 | 0.047 | 0.045 |
| 18.38 | 0.065 | 0.056 | 0.059 | 0.056 | 0.051 | 0.053 |
| 18.62 | 0.058 | 0.060 | 0.062 | 0.057 | 0.051 | 0.053 |
| 18.88 | 0.064 | 0.059 | 0.052 | 0.051 | 0.044 | 0.045 |
| 19.12 | 0.045 | 0.041 | 0.033 | 0.033 | 0.030 | 0.034 |
| 19.38 | 0.037 | 0.019 | 0.017 | 0.017 | 0.017 | 0.022 |
| 19.62 | 0.023 | 0.008 | 0.009 | 0.009 | 0.011 | 0.014 |
| 19.88 | 0.001 | 0.005 | 0.006 | 0.006 | 0.007 | 0.010 |
| 20.12 | 0.000 | 0.003 | 0.004 | 0.005 | 0.005 | 0.007 |
| 20.38 | 0.000 | 0.002 | 0.003 | 0.004 | 0.004 | 0.005 |
| 20.62 | 0.000 | 0.002 | 0.003 | 0.003 | 0.003 | 0.004 |
| 20.88 | 0.000 | 0.001 | 0.002 | 0.002 | 0.003 | 0.003 |
| 21.12 | 0.000 | 0.001 | 0.002 | 0.002 | 0.002 | 0.003 |
| 21.38 | 0.000 | 0.001 | 0.001 | 0.002 | 0.002 | 0.002 |
| 21.62 | 0.000 | 0.001 | 0.001 | 0.001 | 0.002 | 0.002 |
| 21.88 | 0.000 | 0.001 | 0.001 | 0.001 | 0.001 | 0.002 |
| 22.12 | 0.000 | 0.001 | 0.001 | 0.001 | 0.001 | 0.001 |
| 22.38 | 0.000 | 0.001 | 0.001 | 0.001 | 0.001 | 0.001 |

The spectrum of Ga in 1/THz, smoothed by a Gaussian of σ = 0.15 THz, up to 22.4 THz and without the empty rows:

| THz | Harmonic | 300 K | 400 K | 475 K | 550 K | 650 K |
| --- | --- | --- | --- | --- | --- | --- |
| 0.12 | 0.010 | 0.002 | 0.002 | 0.002 | 0.003 | 0.003 |
| 0.38 | 0.007 | 0.008 | 0.008 | 0.006 | 0.011 | 0.011 |
| 0.62 | 0.016 | 0.021 | 0.021 | 0.017 | 0.024 | 0.025 |
| 0.88 | 0.031 | 0.036 | 0.041 | 0.032 | 0.037 | 0.042 |
| 1.12 | 0.045 | 0.047 | 0.056 | 0.047 | 0.052 | 0.056 |
| 1.38 | 0.053 | 0.056 | 0.062 | 0.062 | 0.060 | 0.068 |
| 1.62 | 0.066 | 0.061 | 0.063 | 0.065 | 0.062 | 0.072 |
| 1.88 | 0.056 | 0.068 | 0.066 | 0.063 | 0.067 | 0.069 |
| 2.12 | 0.066 | 0.074 | 0.069 | 0.070 | 0.075 | 0.066 |
| 2.38 | 0.067 | 0.075 | 0.065 | 0.071 | 0.076 | 0.065 |
| 2.62 | 0.074 | 0.073 | 0.065 | 0.067 | 0.070 | 0.068 |
| 2.88 | 0.061 | 0.073 | 0.070 | 0.072 | 0.074 | 0.072 |
| 3.12 | 0.073 | 0.075 | 0.075 | 0.076 | 0.083 | 0.076 |
| 3.38 | 0.079 | 0.073 | 0.077 | 0.075 | 0.082 | 0.077 |
| 3.62 | 0.068 | 0.070 | 0.077 | 0.076 | 0.076 | 0.075 |
| 3.88 | 0.075 | 0.072 | 0.077 | 0.077 | 0.072 | 0.073 |
| 4.12 | 0.074 | 0.076 | 0.077 | 0.077 | 0.074 | 0.076 |
| 4.38 | 0.075 | 0.083 | 0.080 | 0.081 | 0.082 | 0.080 |
| 4.62 | 0.081 | 0.088 | 0.083 | 0.086 | 0.087 | 0.084 |
| 4.88 | 0.067 | 0.084 | 0.084 | 0.085 | 0.089 | 0.096 |
| 5.12 | 0.063 | 0.084 | 0.090 | 0.084 | 0.093 | 0.099 |
| 5.38 | 0.097 | 0.090 | 0.092 | 0.087 | 0.093 | 0.096 |
| 5.62 | 0.105 | 0.093 | 0.090 | 0.090 | 0.092 | 0.101 |
| 5.88 | 0.080 | 0.096 | 0.092 | 0.091 | 0.090 | 0.101 |
| 6.12 | 0.097 | 0.102 | 0.090 | 0.095 | 0.088 | 0.094 |
| 6.38 | 0.117 | 0.098 | 0.091 | 0.095 | 0.091 | 0.094 |
| 6.62 | 0.099 | 0.096 | 0.095 | 0.094 | 0.094 | 0.099 |
| 6.88 | 0.101 | 0.096 | 0.093 | 0.096 | 0.092 | 0.099 |
| 7.12 | 0.093 | 0.094 | 0.091 | 0.095 | 0.094 | 0.098 |
| 7.38 | 0.095 | 0.095 | 0.091 | 0.095 | 0.101 | 0.097 |
| 7.62 | 0.090 | 0.096 | 0.095 | 0.097 | 0.103 | 0.095 |
| 7.88 | 0.099 | 0.097 | 0.104 | 0.100 | 0.097 | 0.088 |
| 8.12 | 0.102 | 0.094 | 0.104 | 0.098 | 0.088 | 0.076 |
| 8.38 | 0.104 | 0.085 | 0.087 | 0.087 | 0.080 | 0.069 |
| 8.62 | 0.082 | 0.077 | 0.069 | 0.076 | 0.073 | 0.068 |
| 8.88 | 0.082 | 0.062 | 0.064 | 0.066 | 0.066 | 0.065 |
| 9.12 | 0.040 | 0.045 | 0.060 | 0.057 | 0.057 | 0.061 |
| 9.38 | 0.031 | 0.043 | 0.056 | 0.051 | 0.052 | 0.058 |
| 9.62 | 0.043 | 0.047 | 0.055 | 0.049 | 0.053 | 0.057 |
| 9.88 | 0.049 | 0.049 | 0.054 | 0.052 | 0.054 | 0.058 |
| 10.12 | 0.047 | 0.051 | 0.052 | 0.054 | 0.055 | 0.061 |
| 10.38 | 0.045 | 0.055 | 0.054 | 0.055 | 0.058 | 0.061 |
| 10.62 | 0.055 | 0.060 | 0.056 | 0.059 | 0.060 | 0.058 |
| 10.88 | 0.067 | 0.058 | 0.050 | 0.057 | 0.056 | 0.052 |
| 11.12 | 0.074 | 0.047 | 0.041 | 0.050 | 0.047 | 0.046 |
| 11.38 | 0.030 | 0.036 | 0.035 | 0.042 | 0.040 | 0.041 |
| 11.62 | 0.020 | 0.033 | 0.036 | 0.039 | 0.037 | 0.037 |
| 11.88 | 0.019 | 0.033 | 0.036 | 0.038 | 0.036 | 0.034 |
| 12.12 | 0.034 | 0.034 | 0.033 | 0.036 | 0.033 | 0.032 |
| 12.38 | 0.037 | 0.033 | 0.031 | 0.033 | 0.031 | 0.030 |
| 12.62 | 0.035 | 0.029 | 0.029 | 0.029 | 0.031 | 0.030 |
| 12.88 | 0.027 | 0.025 | 0.028 | 0.028 | 0.031 | 0.028 |
| 13.12 | 0.010 | 0.027 | 0.029 | 0.031 | 0.031 | 0.028 |
| 13.38 | 0.007 | 0.033 | 0.032 | 0.032 | 0.030 | 0.028 |
| 13.62 | 0.024 | 0.039 | 0.035 | 0.035 | 0.031 | 0.027 |
| 13.88 | 0.046 | 0.042 | 0.039 | 0.037 | 0.032 | 0.026 |
| 14.12 | 0.055 | 0.043 | 0.040 | 0.038 | 0.032 | 0.026 |
| 14.38 | 0.060 | 0.043 | 0.040 | 0.037 | 0.030 | 0.026 |
| 14.62 | 0.031 | 0.044 | 0.041 | 0.036 | 0.030 | 0.027 |
| 14.88 | 0.059 | 0.044 | 0.041 | 0.034 | 0.031 | 0.028 |
| 15.12 | 0.062 | 0.041 | 0.040 | 0.034 | 0.030 | 0.028 |
| 15.38 | 0.058 | 0.039 | 0.037 | 0.033 | 0.030 | 0.028 |
| 15.62 | 0.040 | 0.036 | 0.034 | 0.030 | 0.029 | 0.026 |
| 15.88 | 0.046 | 0.029 | 0.028 | 0.025 | 0.025 | 0.024 |
| 16.12 | 0.051 | 0.020 | 0.020 | 0.020 | 0.020 | 0.021 |
| 16.38 | 0.017 | 0.014 | 0.015 | 0.016 | 0.016 | 0.019 |
| 16.62 | 0.005 | 0.012 | 0.013 | 0.014 | 0.014 | 0.017 |
| 16.88 | 0.006 | 0.010 | 0.012 | 0.013 | 0.013 | 0.015 |
| 17.12 | 0.007 | 0.010 | 0.012 | 0.011 | 0.012 | 0.014 |
| 17.38 | 0.015 | 0.011 | 0.011 | 0.011 | 0.011 | 0.013 |
| 17.62 | 0.015 | 0.009 | 0.009 | 0.010 | 0.010 | 0.011 |
| 17.88 | 0.004 | 0.007 | 0.009 | 0.010 | 0.009 | 0.010 |
| 18.12 | 0.004 | 0.008 | 0.009 | 0.011 | 0.009 | 0.010 |
| 18.38 | 0.009 | 0.010 | 0.011 | 0.011 | 0.010 | 0.011 |
| 18.62 | 0.008 | 0.011 | 0.012 | 0.012 | 0.011 | 0.011 |
| 18.88 | 0.009 | 0.012 | 0.012 | 0.011 | 0.011 | 0.010 |
| 19.12 | 0.009 | 0.011 | 0.010 | 0.010 | 0.009 | 0.008 |
| 19.38 | 0.018 | 0.008 | 0.007 | 0.007 | 0.007 | 0.007 |
| 19.62 | 0.013 | 0.005 | 0.005 | 0.005 | 0.005 | 0.006 |
| 19.88 | 0.001 | 0.003 | 0.003 | 0.004 | 0.004 | 0.005 |
| 20.12 | 0.000 | 0.002 | 0.003 | 0.003 | 0.003 | 0.004 |
| 20.38 | 0.000 | 0.002 | 0.002 | 0.002 | 0.003 | 0.003 |
| 20.62 | 0.000 | 0.002 | 0.002 | 0.002 | 0.002 | 0.003 |
| 20.88 | 0.000 | 0.001 | 0.002 | 0.002 | 0.002 | 0.002 |
| 21.12 | 0.000 | 0.001 | 0.001 | 0.002 | 0.002 | 0.002 |
| 21.38 | 0.000 | 0.001 | 0.001 | 0.002 | 0.002 | 0.002 |
| 21.62 | 0.000 | 0.001 | 0.001 | 0.001 | 0.002 | 0.002 |
| 21.88 | 0.000 | 0.001 | 0.001 | 0.001 | 0.001 | 0.002 |
| 22.12 | 0.000 | 0.001 | 0.001 | 0.001 | 0.001 | 0.001 |
| 22.38 | 0.000 | 0.001 | 0.001 | 0.001 | 0.001 | 0.001 |

The spectrum of Sb in 1/THz, smoothed by a Gaussian of σ = 0.15 THz, up to 22.4 THz and without the empty rows:

| THz | Harmonic | 300 K | 400 K | 475 K | 550 K | 650 K |
| --- | --- | --- | --- | --- | --- | --- |
| 0.12 | 0.018 | 0.003 | 0.003 | 0.003 | 0.005 | 0.014 |
| 0.38 | 0.007 | 0.016 | 0.017 | 0.017 | 0.025 | 0.050 |
| 0.62 | 0.034 | 0.067 | 0.075 | 0.070 | 0.079 | 0.119 |
| 0.88 | 0.143 | 0.143 | 0.163 | 0.152 | 0.157 | 0.189 |
| 1.12 | 0.187 | 0.196 | 0.217 | 0.213 | 0.223 | 0.240 |
| 1.38 | 0.217 | 0.234 | 0.254 | 0.262 | 0.277 | 0.287 |
| 1.62 | 0.265 | 0.275 | 0.296 | 0.300 | 0.330 | 0.308 |
| 1.88 | 0.271 | 0.322 | 0.324 | 0.314 | 0.344 | 0.296 |
| 2.12 | 0.319 | 0.323 | 0.312 | 0.302 | 0.306 | 0.270 |
| 2.38 | 0.276 | 0.282 | 0.264 | 0.258 | 0.252 | 0.232 |
| 2.62 | 0.258 | 0.244 | 0.216 | 0.198 | 0.200 | 0.194 |
| 2.88 | 0.234 | 0.191 | 0.171 | 0.154 | 0.157 | 0.159 |
| 3.12 | 0.165 | 0.138 | 0.140 | 0.130 | 0.132 | 0.131 |
| 3.38 | 0.118 | 0.109 | 0.119 | 0.114 | 0.113 | 0.110 |
| 3.62 | 0.100 | 0.092 | 0.102 | 0.098 | 0.095 | 0.091 |
| 3.88 | 0.089 | 0.079 | 0.085 | 0.086 | 0.080 | 0.076 |
| 4.12 | 0.083 | 0.075 | 0.072 | 0.077 | 0.071 | 0.065 |
| 4.38 | 0.067 | 0.071 | 0.061 | 0.067 | 0.063 | 0.056 |
| 4.62 | 0.060 | 0.059 | 0.051 | 0.056 | 0.052 | 0.051 |
| 4.88 | 0.050 | 0.044 | 0.042 | 0.046 | 0.042 | 0.046 |
| 5.12 | 0.035 | 0.038 | 0.036 | 0.042 | 0.037 | 0.040 |
| 5.38 | 0.038 | 0.037 | 0.033 | 0.037 | 0.034 | 0.036 |
| 5.62 | 0.033 | 0.033 | 0.031 | 0.035 | 0.032 | 0.034 |
| 5.88 | 0.027 | 0.031 | 0.032 | 0.034 | 0.031 | 0.032 |
| 6.12 | 0.031 | 0.032 | 0.032 | 0.033 | 0.030 | 0.031 |
| 6.38 | 0.034 | 0.030 | 0.030 | 0.031 | 0.030 | 0.032 |
| 6.62 | 0.028 | 0.028 | 0.028 | 0.029 | 0.031 | 0.034 |
| 6.88 | 0.025 | 0.030 | 0.030 | 0.032 | 0.033 | 0.036 |
| 7.12 | 0.031 | 0.037 | 0.035 | 0.039 | 0.037 | 0.038 |
| 7.38 | 0.045 | 0.043 | 0.037 | 0.043 | 0.039 | 0.038 |
| 7.62 | 0.041 | 0.038 | 0.036 | 0.040 | 0.038 | 0.037 |
| 7.88 | 0.027 | 0.034 | 0.035 | 0.038 | 0.035 | 0.034 |
| 8.12 | 0.025 | 0.037 | 0.036 | 0.037 | 0.034 | 0.030 |
| 8.38 | 0.033 | 0.038 | 0.034 | 0.033 | 0.031 | 0.026 |
| 8.62 | 0.053 | 0.033 | 0.028 | 0.026 | 0.025 | 0.022 |
| 8.88 | 0.046 | 0.025 | 0.021 | 0.021 | 0.019 | 0.020 |
| 9.12 | 0.019 | 0.016 | 0.016 | 0.016 | 0.015 | 0.016 |
| 9.38 | 0.006 | 0.012 | 0.013 | 0.013 | 0.012 | 0.013 |
| 9.62 | 0.008 | 0.011 | 0.011 | 0.010 | 0.010 | 0.011 |
| 9.88 | 0.011 | 0.010 | 0.010 | 0.009 | 0.009 | 0.009 |
| 10.12 | 0.009 | 0.009 | 0.008 | 0.009 | 0.008 | 0.009 |
| 10.38 | 0.007 | 0.008 | 0.007 | 0.008 | 0.008 | 0.008 |
| 10.62 | 0.006 | 0.007 | 0.007 | 0.007 | 0.007 | 0.007 |
| 10.88 | 0.007 | 0.006 | 0.006 | 0.007 | 0.006 | 0.006 |
| 11.12 | 0.006 | 0.005 | 0.005 | 0.006 | 0.006 | 0.005 |
| 11.38 | 0.002 | 0.004 | 0.004 | 0.005 | 0.005 | 0.005 |
| 11.62 | 0.002 | 0.003 | 0.004 | 0.004 | 0.004 | 0.004 |
| 11.88 | 0.002 | 0.003 | 0.003 | 0.004 | 0.004 | 0.004 |
| 12.12 | 0.001 | 0.003 | 0.003 | 0.003 | 0.003 | 0.003 |
| 12.38 | 0.002 | 0.002 | 0.003 | 0.003 | 0.003 | 0.003 |
| 12.62 | 0.002 | 0.002 | 0.002 | 0.003 | 0.003 | 0.003 |
| 12.88 | 0.002 | 0.002 | 0.002 | 0.003 | 0.003 | 0.003 |
| 13.12 | 0.001 | 0.002 | 0.002 | 0.003 | 0.003 | 0.003 |
| 13.38 | 0.000 | 0.002 | 0.002 | 0.003 | 0.003 | 0.003 |
| 13.62 | 0.001 | 0.002 | 0.003 | 0.003 | 0.003 | 0.003 |
| 13.88 | 0.002 | 0.002 | 0.003 | 0.003 | 0.003 | 0.003 |
| 14.12 | 0.002 | 0.002 | 0.003 | 0.003 | 0.003 | 0.003 |
| 14.38 | 0.002 | 0.002 | 0.003 | 0.003 | 0.003 | 0.003 |
| 14.62 | 0.001 | 0.003 | 0.003 | 0.003 | 0.003 | 0.004 |
| 14.88 | 0.002 | 0.003 | 0.003 | 0.004 | 0.003 | 0.004 |
| 15.12 | 0.003 | 0.004 | 0.004 | 0.005 | 0.004 | 0.005 |
| 15.38 | 0.005 | 0.006 | 0.006 | 0.007 | 0.006 | 0.006 |
| 15.62 | 0.010 | 0.008 | 0.008 | 0.008 | 0.008 | 0.007 |
| 15.88 | 0.007 | 0.007 | 0.009 | 0.009 | 0.010 | 0.009 |
| 16.12 | 0.007 | 0.010 | 0.012 | 0.013 | 0.013 | 0.011 |
| 16.38 | 0.019 | 0.020 | 0.020 | 0.022 | 0.018 | 0.016 |
| 16.62 | 0.030 | 0.027 | 0.027 | 0.029 | 0.023 | 0.021 |
| 16.88 | 0.034 | 0.028 | 0.029 | 0.031 | 0.027 | 0.025 |
| 17.12 | 0.029 | 0.027 | 0.028 | 0.031 | 0.028 | 0.026 |
| 17.38 | 0.025 | 0.025 | 0.024 | 0.028 | 0.026 | 0.024 |
| 17.62 | 0.023 | 0.019 | 0.020 | 0.022 | 0.022 | 0.021 |
| 17.88 | 0.006 | 0.018 | 0.021 | 0.024 | 0.021 | 0.021 |
| 18.12 | 0.020 | 0.026 | 0.029 | 0.029 | 0.025 | 0.025 |
| 18.38 | 0.039 | 0.031 | 0.032 | 0.032 | 0.027 | 0.029 |
| 18.62 | 0.035 | 0.034 | 0.034 | 0.033 | 0.027 | 0.029 |
| 18.88 | 0.040 | 0.032 | 0.027 | 0.029 | 0.023 | 0.025 |
| 19.12 | 0.026 | 0.021 | 0.016 | 0.018 | 0.015 | 0.018 |
| 19.38 | 0.007 | 0.008 | 0.007 | 0.008 | 0.008 | 0.010 |
| 19.62 | 0.003 | 0.003 | 0.003 | 0.004 | 0.004 | 0.006 |
| 19.88 | 0.000 | 0.001 | 0.002 | 0.002 | 0.003 | 0.004 |
| 20.12 | 0.000 | 0.001 | 0.001 | 0.002 | 0.002 | 0.002 |
| 20.38 | 0.000 | 0.001 | 0.001 | 0.001 | 0.001 | 0.002 |
| 20.62 | 0.000 | 0.001 | 0.001 | 0.001 | 0.001 | 0.001 |
| 20.88 | 0.000 | 0.000 | 0.001 | 0.001 | 0.001 | 0.001 |
| 21.12 | 0.000 | 0.000 | 0.000 | 0.001 | 0.001 | 0.001 |
| 21.38 | 0.000 | 0.000 | 0.000 | 0.000 | 0.001 | 0.001 |
| 21.62 | 0.000 | 0.000 | 0.000 | 0.000 | 0.000 | 0.001 |

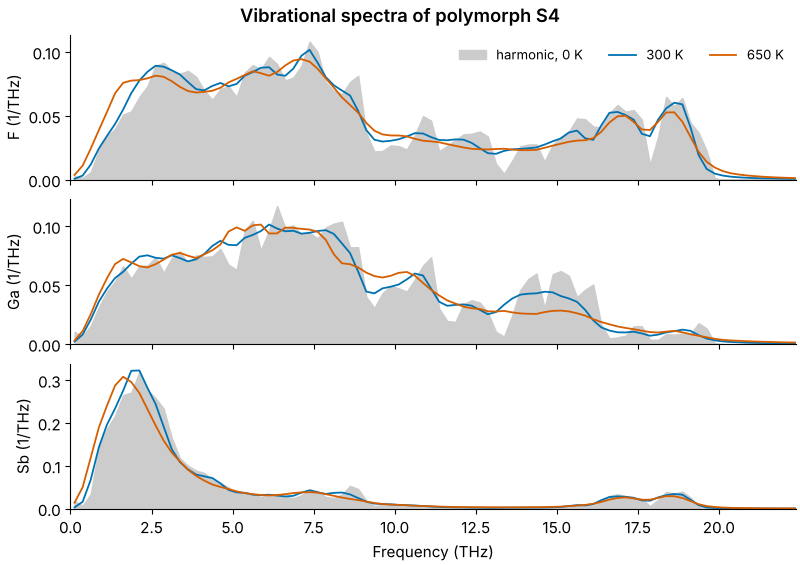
Each element's vibrational spectrum in polymorph S4, from its velocities at 300 and 650 K, over the harmonic spectrum of the same box at 0 K (grey). Each curve has an area of 1.

Each element's mean frequency is the first moment of its spectrum before smoothing, from 0.2 THz to a quarter above the highest harmonic mode. Broad tails count in it, so it can rise while the peaks fall. The table has it in THz, with the error from the scatter between parts of the run, and its change from the harmonic one.

| Element | Harmonic | 300 K | 400 K | 475 K | 550 K | 650 K |
| --- | --- | --- | --- | --- | --- | --- |
| F | 8.88 | 8.74 ± 0.05 (−1.6%) | 8.77 ± 0.10 (−1.3%) | 8.81 ± 0.08 (−0.9%) | 8.62 ± 0.03 (−3.0%) | 8.54 ± 0.08 (−3.9%) |
| Ga | 7.93 | 7.76 ± 0.09 (−2.2%) | 7.77 ± 0.08 (−2.1%) | 7.79 ± 0.09 (−1.8%) | 7.64 ± 0.07 (−3.7%) | 7.59 ± 0.06 (−4.3%) |
| Sb | 4.64 | 4.61 ± 0.01 (−0.8%) | 4.56 ± 0.09 (−1.9%) | 4.72 ± 0.08 (+1.6%) | 4.45 ± 0.04 (−4.1%) | 4.44 ± 0.04 (−4.5%) |

## The melt of Ga2Sb5F21

Classical molecular dynamics of the melt in a learned interatomic potential, with diffusion from mean squared displacements and viscosity from the Green–Kubo relation. A melt has no memory of a polymorph, so this holds for the composition. The box holds 336 atoms for 82 ps, so the melt cannot part into two liquids or lose a gas as a real one might, and diffusion in so small a box is somewhat too slow. The nuclei are classical, and the potential has no explicit electrons.

A box of 336 atoms was melted at 1240 K and drawn out into a cube. Copies were run at 1.05, 1.2 and 1.35 times 710 K, from which a slab of polymorph S4 showed signs of melting beside its melt in the runs on the crystal. The melting point may lie well below that. Each settled for 12 ps and was measured for 20 ps at zero pressure, and then ran for 50 ps at its mean volume with a weak thermostat. The time step was 2 fs.

A run is left out if it swelled to over 2.5 times the volume of the crystal at rest, as when something boils off, or if its volume drifted steadily by over 6% from the first three tenths of the measured stretch to the last three. So is any run hotter than one that swelled.

| T (K) | Volume over the crystal's | Drift (%) | Kept |
| --- | --- | --- | --- |
| 750 | 1.29 ± 0.01 | -0.3 | yes |
| 850 | 1.46 ± 0.01 | -1.1 | yes |
| 960 | 1.52 ± 0.06 | 9.9 | no |

### Density and heat capacity

The enthalpy is measured from the crystal at rest, whose volume is 15.00 Å³ per atom. Errors are from five blocks, and are doubled, since a melt's blocks are correlated. The density is 1.66054 × 40.972/V, where 40.972 is the mean atomic mass.

| T set (K) | T found (K) | Enthalpy (meV/atom) | V (Å³/atom) | Density (g/cm³) |
| --- | --- | --- | --- | --- |
| 750 | 753 | 267.1 ± 5.8 | 19.39 ± 0.16 | 3.508 ± 0.028 |
| 850 | 845 | 310.2 ± 3.1 | 21.84 ± 0.21 | 3.116 ± 0.030 |

A melt that is still settling, or boiling, shows a drift. These are successive tenths of each measured stretch, as the enthalpy and V.

| Tenth | 750 K | 850 K |
| --- | --- | --- |
| 1 | 269.8, 19.66 | 315.7, 21.96 |
| 2 | 265.3, 19.51 | 315.4, 22.28 |
| 3 | 269.5, 19.41 | 311.4, 21.89 |
| 4 | 278.5, 19.37 | 304.3, 22.16 |
| 5 | 269.4, 19.12 | 307.1, 21.94 |
| 6 | 265.2, 19.12 | 307.8, 21.32 |
| 7 | 274.7, 19.37 | 313.9, 21.41 |
| 8 | 265.1, 19.38 | 310.0, 21.76 |
| 9 | 265.2, 19.68 | 310.1, 21.87 |
| 10 | 247.9, 19.33 | 306.4, 21.79 |

A straight line's slope is Σ (T − T̄) y / Σ (T − T̄)², with the temperatures found, and its error is from the points' errors or their scatter, whichever is larger. With y = ln V the expansion is 5.46/4232 = 1289 ± 136 × 10⁻⁶/K, and with y the enthalpy the heat capacity is 1985/4232 = 0.4691 meV/K per atom, or 5.44 ± 0.83 k.

### Structure

g(r) is the density of one element's atoms at a distance r from another's, over their mean density. It was gathered in steps of 0.05 Å, and is printed in steps of 0.1 Å from the first that isn't empty.

At 750 K:

| r (Å) | F–F | F–Ga | F–Sb | Ga–Ga | Ga–Sb | Sb–Sb |
| --- | --- | --- | --- | --- | --- | --- |
| 1.65 | 0 | 1.08 | 0 | 0 | 0 | 0 |
| 1.75 | 0 | 8.09 | 0.23 | 0 | 0 | 0 |
| 1.85 | 0 | 11.01 | 5.28 | 0 | 0 | 0 |
| 1.95 | 0 | 6.56 | 7.10 | 0 | 0 | 0 |
| 2.05 | 0 | 2.78 | 2.56 | 0 | 0 | 0 |
| 2.15 | 0.01 | 1.04 | 1.17 | 0 | 0 | 0 |
| 2.25 | 0.11 | 0.43 | 0.83 | 0 | 0 | 0 |
| 2.35 | 0.48 | 0.22 | 0.73 | 0 | 0 | 0 |
| 2.45 | 1.26 | 0.15 | 0.71 | 0 | 0 | 0 |
| 2.55 | 2.09 | 0.11 | 0.72 | 0 | 0 | 0 |
| 2.65 | 2.65 | 0.11 | 0.73 | 0 | 0 | 0 |
| 2.75 | 2.58 | 0.09 | 0.77 | 0.02 | 0 | 0 |
| 2.85 | 2.19 | 0.12 | 0.73 | 0.30 | 0 | 0 |
| 2.95 | 1.66 | 0.15 | 0.70 | 1.13 | 0.01 | 0 |
| 3.05 | 1.26 | 0.22 | 0.67 | 1.46 | 0.02 | 0 |
| 3.15 | 1.03 | 0.29 | 0.62 | 1.01 | 0.14 | 0 |
| 3.25 | 0.86 | 0.44 | 0.60 | 1.20 | 0.45 | 0 |
| 3.35 | 0.78 | 0.60 | 0.61 | 2.32 | 0.53 | 0 |
| 3.45 | 0.73 | 0.74 | 0.62 | 5.06 | 0.68 | 0.03 |
| 3.55 | 0.72 | 0.95 | 0.65 | 7.04 | 0.92 | 0.10 |
| 3.65 | 0.75 | 1.09 | 0.69 | 7.01 | 1.40 | 0.21 |
| 3.75 | 0.77 | 1.17 | 0.73 | 5.03 | 2.04 | 0.42 |
| 3.85 | 0.76 | 1.18 | 0.82 | 1.62 | 2.57 | 0.62 |
| 3.95 | 0.74 | 1.24 | 0.88 | 0.58 | 2.55 | 1.00 |
| 4.05 | 0.75 | 1.39 | 0.93 | 0.25 | 2.19 | 1.41 |
| 4.15 | 0.78 | 1.42 | 1.01 | 0.19 | 1.72 | 1.77 |
| 4.25 | 0.85 | 1.55 | 1.05 | 0.16 | 1.33 | 1.93 |
| 4.35 | 0.92 | 1.59 | 1.14 | 0.27 | 1.05 | 2.03 |
| 4.45 | 0.97 | 1.54 | 1.15 | 0.33 | 0.97 | 2.08 |
| 4.55 | 1.02 | 1.41 | 1.20 | 0.42 | 0.93 | 1.96 |
| 4.65 | 1.04 | 1.21 | 1.16 | 0.53 | 0.93 | 1.75 |
| 4.75 | 1.08 | 1.04 | 1.16 | 0.65 | 0.94 | 1.65 |
| 4.85 | 1.12 | 0.86 | 1.12 | 0.81 | 0.80 | 1.48 |
| 4.95 | 1.15 | 0.77 | 1.09 | 0.92 | 0.88 | 1.31 |
| 5.05 | 1.16 | 0.71 | 1.04 | 0.77 | 0.92 | 1.23 |
| 5.15 | 1.14 | 0.75 | 1.00 | 0.74 | 0.95 | 1.22 |
| 5.25 | 1.13 | 0.80 | 1.00 | 0.81 | 0.90 | 1.13 |
| 5.35 | 1.10 | 0.87 | 0.98 | 0.74 | 0.98 | 1.10 |
| 5.45 | 1.06 | 0.91 | 1.00 | 0.63 | 0.98 | 1.00 |
| 5.55 | 1.04 | 0.90 | 1.01 | 0.79 | 0.96 | 0.97 |
| 5.65 | 1.00 | 0.94 | 0.98 | 0.63 | 0.95 | 1.00 |
| 5.75 | 0.98 | 0.96 | 1.00 | 0.65 | 0.94 | 0.97 |
| 5.85 | 0.95 | 1.01 | 1.01 | 0.72 | 0.98 | 0.87 |
| 5.95 | 0.95 | 1.05 | 1.01 | 0.61 | 0.97 | 0.93 |

At 850 K:

| r (Å) | F–F | F–Ga | F–Sb | Ga–Ga | Ga–Sb | Sb–Sb |
| --- | --- | --- | --- | --- | --- | --- |
| 1.55 | 0 | 0.02 | 0 | 0 | 0 | 0 |
| 1.65 | 0 | 1.80 | 0 | 0 | 0 | 0 |
| 1.75 | 0 | 10.26 | 0.44 | 0 | 0 | 0 |
| 1.85 | 0 | 10.70 | 6.71 | 0 | 0 | 0 |
| 1.95 | 0 | 6.50 | 7.84 | 0 | 0 | 0 |
| 2.05 | 0 | 2.68 | 2.51 | 0 | 0 | 0 |
| 2.15 | 0.02 | 1.10 | 0.95 | 0 | 0 | 0 |
| 2.25 | 0.16 | 0.53 | 0.70 | 0 | 0 | 0 |
| 2.35 | 0.57 | 0.32 | 0.62 | 0 | 0 | 0 |
| 2.45 | 1.26 | 0.17 | 0.64 | 0 | 0 | 0 |
| 2.55 | 2.07 | 0.16 | 0.67 | 0 | 0 | 0 |
| 2.65 | 2.55 | 0.14 | 0.68 | 0.02 | 0 | 0 |
| 2.75 | 2.55 | 0.17 | 0.74 | 0.15 | 0 | 0 |
| 2.85 | 2.23 | 0.16 | 0.75 | 0.67 | 0 | 0 |
| 2.95 | 1.74 | 0.23 | 0.72 | 1.66 | 0.01 | 0 |
| 3.05 | 1.35 | 0.30 | 0.68 | 1.94 | 0.06 | 0 |
| 3.15 | 1.11 | 0.38 | 0.66 | 1.64 | 0.14 | 0 |
| 3.25 | 0.91 | 0.52 | 0.66 | 1.73 | 0.28 | 0 |
| 3.35 | 0.81 | 0.65 | 0.64 | 3.07 | 0.46 | 0.02 |
| 3.45 | 0.78 | 0.80 | 0.62 | 5.73 | 0.56 | 0.05 |
| 3.55 | 0.76 | 0.93 | 0.65 | 7.11 | 0.87 | 0.12 |
| 3.65 | 0.76 | 1.07 | 0.69 | 7.52 | 1.26 | 0.22 |
| 3.75 | 0.78 | 1.22 | 0.74 | 5.00 | 1.91 | 0.44 |
| 3.85 | 0.76 | 1.26 | 0.77 | 2.67 | 2.28 | 0.64 |
| 3.95 | 0.77 | 1.39 | 0.84 | 1.31 | 2.15 | 1.04 |
| 4.05 | 0.78 | 1.46 | 0.90 | 0.59 | 1.80 | 1.25 |
| 4.15 | 0.80 | 1.54 | 0.95 | 0.46 | 1.62 | 1.68 |
| 4.25 | 0.85 | 1.61 | 1.00 | 0.41 | 1.30 | 1.88 |
| 4.35 | 0.92 | 1.63 | 1.05 | 0.52 | 1.12 | 1.83 |
| 4.45 | 0.97 | 1.52 | 1.09 | 0.53 | 1.02 | 1.90 |
| 4.55 | 1.01 | 1.46 | 1.11 | 0.76 | 1.02 | 1.95 |
| 4.65 | 1.05 | 1.24 | 1.11 | 0.78 | 0.91 | 1.79 |
| 4.75 | 1.07 | 1.09 | 1.10 | 0.98 | 0.90 | 1.57 |
| 4.85 | 1.11 | 0.95 | 1.09 | 1.14 | 0.82 | 1.50 |
| 4.95 | 1.12 | 0.86 | 1.07 | 1.30 | 0.87 | 1.40 |
| 5.05 | 1.14 | 0.83 | 1.06 | 1.44 | 0.86 | 1.22 |
| 5.15 | 1.15 | 0.84 | 1.04 | 1.35 | 0.87 | 1.22 |
| 5.25 | 1.14 | 0.89 | 1.05 | 1.32 | 0.90 | 1.15 |
| 5.35 | 1.11 | 0.94 | 1.02 | 1.29 | 0.88 | 1.01 |
| 5.45 | 1.08 | 0.96 | 1.00 | 1.26 | 0.96 | 1.00 |
| 5.55 | 1.05 | 0.97 | 1.00 | 1.12 | 0.95 | 0.97 |
| 5.65 | 1.02 | 0.98 | 1.01 | 1.18 | 0.98 | 0.96 |
| 5.75 | 0.99 | 1.02 | 1.02 | 1.13 | 0.93 | 0.96 |
| 5.85 | 0.97 | 1.06 | 1.01 | 1.00 | 0.95 | 0.92 |
| 5.95 | 0.97 | 1.04 | 1.03 | 0.97 | 0.96 | 0.92 |

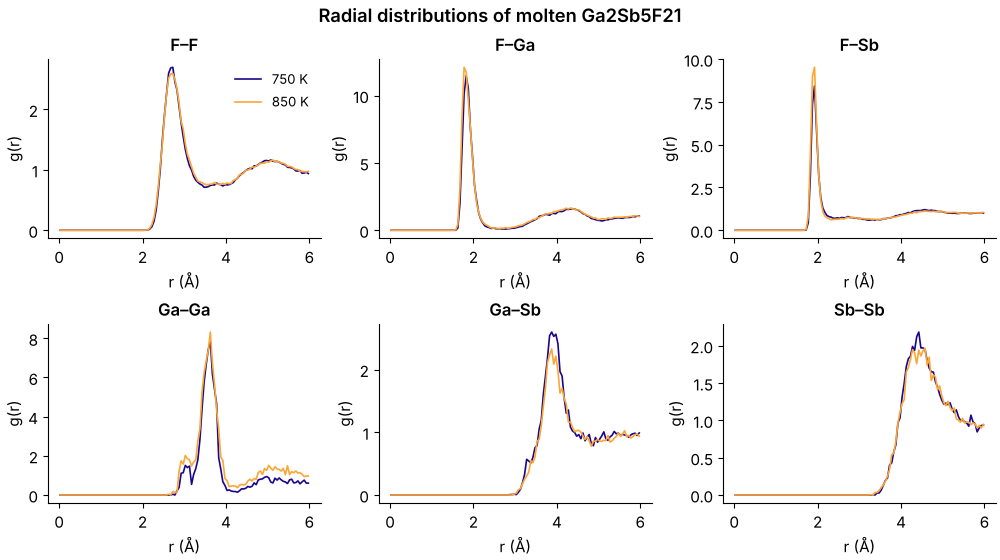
The radial distribution of each pair of elements in molten Ga2Sb5F21, at 750 and 850 K.

The number of neighbours is the integral of 4πr²ρ g(r) out to the minimum after the first peak, on the finer steps. A peak under 0.8 doesn't count, and a pair is left out unless g(r), smoothed, then falls to under 1 and under 0.6 of the peak within the range gathered.

| T (K) | Pair | Peak (Å) | Height | Minimum (Å) | Of the second round the first | Of the first round the second |
| --- | --- | --- | --- | --- | --- | --- |
| 750 | F–F | 2.73 | 2.7 | 3.55 | 7.18 | 7.18 |
| 850 | F–F | 2.73 | 2.6 | 3.60 | 6.76 | 6.76 |
| 750 | F–Ga | 1.83 | 11.5 | 2.75 | 0.52 | 5.49 |
| 850 | F–Ga | 1.78 | 12.1 | 2.65 | 0.50 | 5.22 |
| 750 | F–Sb | 1.93 | 8.4 | 3.30 | 1.40 | 5.88 |
| 850 | F–Sb | 1.93 | 9.5 | 3.45 | 1.41 | 5.93 |
| 750 | Ga–Ga | 3.62 | 7.8 | 4.25 | 1.99 | 1.99 |
| 850 | Ga–Ga | 3.62 | 8.3 | 4.25 | 2.13 | 2.13 |
| 750 | Ga–Sb | 3.88 | 2.6 | 4.90 | 4.23 | 1.69 |
| 850 | Ga–Sb | 3.88 | 2.3 | 4.85 | 3.40 | 1.36 |

### Diffusion

The mean squared displacement of F, in Å²:

| Time (ps) | 750 K | 850 K |
| --- | --- | --- |
| 0.1 | 0.32 | 0.39 |
| 0.2 | 0.65 | 0.88 |
| 0.3 | 0.91 | 1.34 |
| 0.4 | 1.15 | 1.77 |
| 0.7 | 1.70 | 2.88 |
| 1.2 | 2.38 | 4.46 |
| 1.9 | 3.21 | 6.36 |
| 3.1 | 4.47 | 9.28 |
| 5.0 | 6.27 | 13.25 |
| 7.5 | 8.39 | 18.07 |
| 10.0 | 10.26 | 23.05 |
| 12.5 | 12.08 | 27.88 |
| 15.0 | 14.26 | 32.80 |
| 17.5 | 16.15 | 38.35 |
| 20.0 | 17.70 | 42.70 |

The mean squared displacement of Ga, in Å²:

| Time (ps) | 750 K | 850 K |
| --- | --- | --- |
| 0.1 | 0.10 | 0.12 |
| 0.2 | 0.20 | 0.27 |
| 0.3 | 0.31 | 0.42 |
| 0.4 | 0.40 | 0.55 |
| 0.7 | 0.62 | 0.93 |
| 1.2 | 0.89 | 1.44 |
| 1.9 | 1.17 | 2.05 |
| 3.1 | 1.61 | 3.04 |
| 5.0 | 2.18 | 4.39 |
| 7.5 | 3.00 | 6.08 |
| 10.0 | 3.83 | 7.67 |
| 12.5 | 4.66 | 9.32 |
| 15.0 | 5.88 | 10.92 |
| 17.5 | 6.90 | 12.48 |
| 20.0 | 7.80 | 14.06 |

The mean squared displacement of Sb, in Å²:

| Time (ps) | 750 K | 850 K |
| --- | --- | --- |
| 0.1 | 0.10 | 0.12 |
| 0.2 | 0.29 | 0.37 |
| 0.3 | 0.47 | 0.65 |
| 0.4 | 0.63 | 0.93 |
| 0.7 | 1.02 | 1.74 |
| 1.2 | 1.50 | 2.96 |
| 1.9 | 2.07 | 4.52 |
| 3.1 | 2.97 | 7.10 |
| 5.0 | 4.32 | 11.00 |
| 7.5 | 6.01 | 16.06 |
| 10.0 | 7.55 | 21.34 |
| 12.5 | 8.92 | 26.92 |
| 15.0 | 10.68 | 32.50 |
| 17.5 | 12.14 | 38.50 |
| 20.0 | 13.37 | 43.11 |

D is a sixth of the slope between a tenth and four tenths of the run, with an error from resampling the atoms. The table has it in 10⁻⁵ cm²/s, which is a tenth of an Å²/ps.

| Element | 750 K | 850 K |
| --- | --- | --- |
| F | 1.28 ± 0.07 | 3.30 ± 0.16 |
| Ga | 0.64 ± 0.10 | 1.07 ± 0.14 |
| Sb | 1.01 ± 0.11 | 3.63 ± 0.31 |

### Ionic conductivity

If the ions moved independently with their nominal charges, σ would be Σ N q² D / (V kT), which is 16.02 S/cm when q is in e, D in Å²/ps, V in Å³ and kT in eV. At 750 K that is 16.02 × (252 × 1² × 0.1281 + 24 × 3² × 0.0636 + 60 × 3² × 0.1013)/(6517 × 0.0646) = 3.83 S/cm. Ions that are bound in a complex move together and carry less. So the second value uses the growth of the squared total dipole, Σ q r, between 1 and 3 ps, in the place of 6 t Σ N q² D. Its error is from five blocks.

| T (K) | Independent (S/cm) | Dipole's growth over 6 t V (e²/Å ps) | Together (S/cm) |
| --- | --- | --- | --- |
| 750 | 3.83 ± 0.24 | 4.62e-3 ± 8.23e-4 | 1.14 ± 0.20 |
| 850 | 9.01 ± 0.52 | 1.15e-2 ± 3.06e-3 | 2.51 ± 0.67 |

### Viscosity

The viscosity is V/kT times the integral of a shear stress's correlation with itself. Five independent shear stresses were followed, each in two halves of the run, and the error is the standard error of those ten. The table has the integral in mPa s against its upper limit.

| Limit (ps) | 750 K | 850 K |
| --- | --- | --- |
| 0.2 | 0.85 ± 0.07 | 0.67 ± 0.04 |
| 0.4 | 1.07 ± 0.13 | 0.76 ± 0.06 |
| 0.6 | 1.25 ± 0.16 | 0.82 ± 0.08 |
| 0.8 | 1.39 ± 0.20 | 0.88 ± 0.10 |
| 1.0 | 1.51 ± 0.22 | 0.90 ± 0.10 |
| 1.2 | 1.68 ± 0.24 | 0.87 ± 0.11 |
| 1.4 | 1.74 ± 0.29 | 0.85 ± 0.12 |
| 1.6 | 1.80 ± 0.32 | 0.79 ± 0.13 |
| 1.8 | 1.85 ± 0.34 | 0.81 ± 0.13 |
| 2.0 | 1.92 ± 0.35 | 0.83 ± 0.12 |
| 2.2 | 1.86 ± 0.38 | 0.82 ± 0.15 |
| 2.4 | 1.90 ± 0.42 | 0.82 ± 0.15 |
| 2.6 | 1.95 ± 0.47 | 0.81 ± 0.16 |
| 2.8 | 1.97 ± 0.51 | 0.72 ± 0.16 |
| 3.0 | 2.07 ± 0.56 | 0.71 ± 0.16 |
| 3.2 | 2.18 ± 0.61 | 0.77 ± 0.15 |
| 3.4 | 2.18 ± 0.68 | 0.77 ± 0.15 |
| 3.6 | 2.29 ± 0.72 | 0.77 ± 0.14 |
| 3.8 | 2.36 ± 0.75 | 0.77 ± 0.13 |
| 4.0 | 2.44 ± 0.79 | 0.75 ± 0.12 |

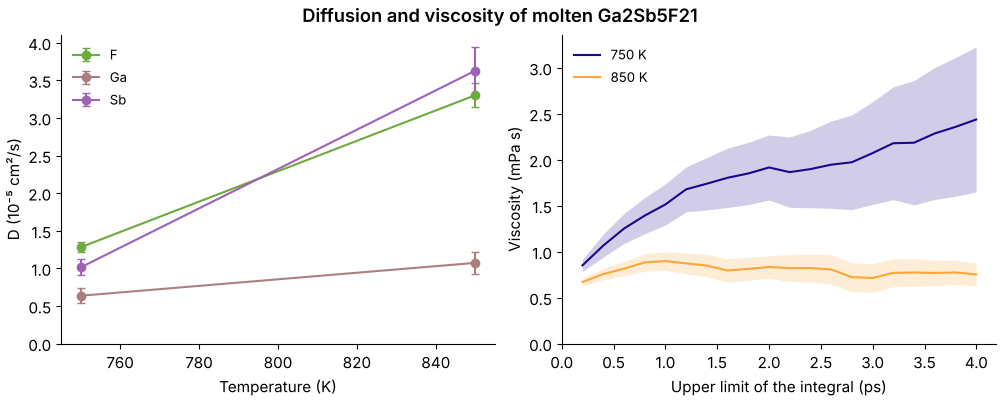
Each element's diffusion coefficient in molten Ga2Sb5F21 against temperature (left), and the Green–Kubo integral of its shear stress with its standard error (right). Its noise grows with the limit, so a viscosity is read from the first stretch that rises by under 15%, if there is one, and leaves out any later drift.

Noise grows with the limit, so the value taken is the mean over the first stretch, from 0.6, 1, 1.4 or 2 ps to twice that, in which the integral rises by under 15%. Half that stretch's change is added to its error in quadrature. Failing such a stretch the last is used, and gives only a lower limit if the rise is larger than the error. At 750 K it is 1.87 ± 0.40 mPa s, from 1.4 to 2.8 ps. At 850 K it is 0.87 ± 0.10 mPa s, from 0.6 to 1.2 ps.

